# Simulated properties of KTl2Zn12Ag6Au3F36, polymorph F1

The nominal charges in KTl2Zn12Ag6Au3F36 are K +1, Tl +1, Zn +2, Ag +1, Au +1 and F -1. A structure search gave the polymorphs and their orderings their names. “The learned potential” is the interatomic potential of that search. Our DFT code, like VASP, is a plane-wave DFT code. These logs supplement a report on the compound, whose other calculations supply the inputs that aren't derived here.

F1-65, an ordering of polymorph F1, as relaxed in r²SCAN+rVV10 with no U, in fractional coordinates:
P1; a 7.451, b 9.098, c 12.896, α 102.4, β 91.8, γ 113.7
K 0.501 0.917 0.001
Tl 0.336 0.765 0.499
Tl 0.670 0.576 0.498
Zn 0.401 0.089 0.747
Zn 0.258 0.415 0.256
Zn 0.903 0.087 0.750
Zn 0.762 0.412 0.250
Zn 0.739 0.413 0.742
Zn 0.599 0.748 0.252
Zn 0.240 0.420 0.752
Zn 0.094 0.748 0.249
Zn 0.071 0.754 0.750
Zn 0.930 0.084 0.257
Zn 0.572 0.754 0.752
Zn 0.425 0.079 0.247
Ag 0.998 0.927 0.507
Ag 0.658 0.087 0.482
Ag 0.841 0.258 0.000
Ag 0.331 0.247 0.496
Ag 0.023 0.416 0.521
Ag 0.158 0.575 0.001
Au 0.666 0.579 0.998
Au 0.000 0.918 0.002
Au 0.335 0.255 0.001
F 0.055 0.209 0.644
F 0.589 0.200 0.144
F 0.191 0.372 0.096
F 0.337 0.053 0.591
F 0.109 0.993 0.766
F 0.557 0.510 0.247
F 0.978 0.138 0.415
F 0.483 0.141 0.907
F 0.074 0.305 0.856
F 0.612 0.283 0.356
F 0.305 0.655 0.271
F 0.694 0.176 0.733
F 0.383 0.542 0.644
F 0.924 0.529 0.144
F 0.515 0.689 0.093
F 0.696 0.345 0.583
F 0.448 0.331 0.763
F 0.891 0.843 0.232
F 0.284 0.444 0.413
F 0.813 0.465 0.904
F 0.407 0.637 0.856
F 0.948 0.628 0.356
F 0.631 0.984 0.260
F 0.034 0.513 0.731
F 0.723 0.874 0.644
F 0.255 0.858 0.145
F 0.867 0.047 0.094
F 0.025 0.703 0.593
F 0.771 0.651 0.757
F 0.223 0.175 0.237
F 0.679 0.828 0.409
F 0.133 0.788 0.909
F 0.746 0.972 0.856
F 0.276 0.963 0.358
F 0.963 0.318 0.265
F 0.368 0.853 0.738
K has 8 F at 2.62–2.64 Å; Tl has 8 or 9 F at 2.56–3.05 Å (uncounted ones from 3.14); Zn has 6 F at 1.96–2.10 Å; Ag has 6 to 8 F at 2.33–2.85 Å (uncounted ones from 2.87); Au has 2 F at 2.04–2.06 Å.
By those neighbours, no two K share an anion; the Tl polyhedra share edges and faces with one another and form chains; the Zn polyhedra share corners and edges with one another and form sheets; the Ag polyhedra share corners, edges and faces with one another and form isolated groups and sheets; no two Au share an anion. All the bonds between cations and anions together form a three-dimensional network.

A calculation below may use another cell or other axes, or relax the structure again.

## Charges and bonding of KTl2Zn12Ag6Au3F36 in polymorph F1

Values are for ordering F1-65 (P1) alone. It stands for 100% of this polymorph's weight at 300 K, which includes any orderings that have no DFT of their own.

Bader's analysis divides space at the surfaces across which the electron density has no gradient, so that each nucleus has a basin. The basins were found in the density of all electrons, rebuilt from the projector-augmented waves, with the weights of Yu and Trinkle in critic2. The smooth valence density was then added up in them, since a grid can't resolve the cusps at the nuclei.

The cell has 60 atoms, and these vectors in Å, which fix the axes x, y and z and all fractional coordinates: a₁ = (7.4510, 0.0017, 0.0262); a₂ = (-3.6537, 8.3323, 0.0527); a₃ = (-0.4537, -3.3103, 12.4559). The density is that of r²SCAN+rVV10 in VASP at 600 eV, on a 3×2×2 mesh of k-points, and is tabulated on a grid of 128×160×216 points.

```
       N       E                     dE             d eps       ncg     rms          rms(c)
DAV:   1    -0.702909832107E+03   -0.70291E+03   -0.15084E+01  9528   0.252E+01    0.702E+00
DAV:   2    -0.702449226437E+03    0.46061E+00   -0.22908E+00  8936   0.252E+01    0.478E+00
DAV:   3    -0.702434654743E+03    0.14572E-01   -0.49986E-01  9872   0.116E+01    0.259E+00
DAV:   4    -0.702430681036E+03    0.39737E-02   -0.10043E-01  9296   0.647E+00    0.437E-01
DAV:   5    -0.702429674172E+03    0.10069E-02   -0.16892E-02  8968   0.302E+00    0.983E-02
DAV:   6    -0.702430422381E+03   -0.74821E-03   -0.67574E-03  9024   0.536E-01    0.905E-02
DAV:   7    -0.702430545665E+03   -0.12328E-03   -0.10122E-03  6624   0.347E-01    0.612E-02
DAV:   8    -0.702430587382E+03   -0.41716E-04   -0.31000E-04  5952   0.523E-01    0.195E-02
DAV:   9    -0.702430581115E+03    0.62670E-05   -0.15880E-04  6704   0.178E-01
   1 F= -.70243058E+03 E0= -.70243058E+03  d E =-.416812E-85
```

This is critic2's table, with the atoms in order of atomic number. Volumes are in bohr³, each of 0.14818 Å³. The last column has the valence electrons in each basin, and the columns cp, ncp and mult, which label the sites, aren't used. Nor are Pop and Lap, the sums of the whole density and its Laplacian, which the cusps spoil.

```
* Integrated atomic properties
# Integrable properties 1 to 4
# Id   cp   ncp   Name  Z   mult     Volume            Pop             Lap          electrons
  1    1    1      F    9   --   8.37603951E+01  9.78609067E+00  1.84360134E-01  7.76792546E+00
  2    2    2      F    9   --   8.42056371E+01  9.78225331E+00 -4.58156944E-02  7.76954096E+00
  3    3    3      F    9   --   7.63310104E+01  9.65194473E+00 -1.98936347E+00  7.67675174E+00
  4    4    4      F    9   --   7.93515258E+01  9.72073480E+00  1.17659314E+00  7.75069693E+00
  5    5    5      F    9   --   8.46318298E+01  9.76640543E+00 -1.38907039E+00  7.77001671E+00
  6    6    6      F    9   --   8.54623562E+01  9.75432194E+00  8.23454381E-01  7.77358249E+00
  7    7    7      F    9   --   7.85378391E+01  9.73439330E+00 -5.54644142E-01  7.74582739E+00
  8    8    8      F    9   --   8.02503105E+01  9.70284459E+00  2.85657683E+00  7.68293360E+00
  9    9    9      F    9   --   8.15029889E+01  9.75682309E+00 -1.81558511E-01  7.76106367E+00
  10   10   10     F    9   --   8.37078143E+01  9.78802094E+00  1.07695701E+00  7.77377732E+00
  11   11   11     F    9   --   8.14147016E+01  9.75774849E+00  2.94474672E+00  7.77295491E+00
  12   12   12     F    9   --   8.22665862E+01  9.79167977E+00  9.33205810E-01  7.76606896E+00
  13   13   13     F    9   --   8.36222146E+01  9.82119992E+00 -8.57982147E-01  7.77660680E+00
  14   14   14     F    9   --   8.18048293E+01  9.75311372E+00  1.97857920E-02  7.76230430E+00
  15   15   15     F    9   --   8.01687658E+01  9.71236429E+00  1.44241258E-01  7.68381553E+00
  16   16   16     F    9   --   7.91225615E+01  9.84518202E+00  4.06248293E-01  7.74917754E+00
  17   17   17     F    9   --   8.39630452E+01  9.77188664E+00  3.46158441E+00  7.76814813E+00
  18   18   18     F    9   --   8.46732676E+01  9.83405893E+00  2.81695963E-02  7.76891742E+00
  19   19   19     F    9   --   7.93427237E+01  9.77774594E+00 -4.37941649E-01  7.75750602E+00
  20   20   20     F    9   --   7.63675179E+01  9.69565317E+00 -5.40291688E-01  7.67692843E+00
  21   21   21     F    9   --   8.44136237E+01  9.86197120E+00  1.07312578E-01  7.76980685E+00
  22   22   22     F    9   --   8.67618065E+01  9.75864687E+00  1.25761883E-02  7.77592347E+00
  23   23   23     F    9   --   8.02886717E+01  9.76657430E+00  7.77884937E-01  7.76987209E+00
  24   24   24     F    9   --   7.83405564E+01  9.81664155E+00  6.14589499E-01  7.76630617E+00
  25   25   25     F    9   --   8.55054141E+01  9.77168361E+00 -1.29664078E+00  7.77651549E+00
  26   26   26     F    9   --   8.36553784E+01  9.74930876E+00 -1.41541054E-01  7.76740670E+00
  27   27   27     F    9   --   7.95671710E+01  9.65996600E+00  2.35264582E+00  7.68182172E+00
  28   28   28     F    9   --   8.03684111E+01  9.76499602E+00  5.19219155E-01  7.76595898E+00
  29   29   29     F    9   --   8.52611592E+01  9.74191068E+00  1.32233111E+00  7.77300869E+00
  30   30   30     F    9   --   8.38370619E+01  9.75275386E+00  2.07677538E+00  7.76913615E+00
  31   31   31     F    9   --   7.94422687E+01  9.73956490E+00  2.33084132E-02  7.75766345E+00
  32   32   32     F    9   --   7.99637950E+01  9.71351085E+00  2.77686234E+00  7.68431202E+00
  33   33   33     F    9   --   8.45936731E+01  9.75702752E+00 -3.63933983E-01  7.76973144E+00
  34   34   34     F    9   --   8.35983306E+01  9.76528755E+00  4.35720383E-01  7.77428958E+00
  35   35   35     F    9   --   8.13270015E+01  9.76478152E+00 -2.87580299E-01  7.76419891E+00
  36   36   36     F    9   --   8.26339632E+01  9.74989568E+00  9.38001738E-01  7.77387585E+00
  37   37   37     K    19  --   1.08261739E+02  1.80095030E+01 -1.44508811E+00  8.12125027E+00
  38   38   38     Zn   30  --   5.73831525E+01  2.78746643E+01 -2.74296968E+00  1.04969665E+01
  39   39   39     Zn   30  --   5.75127644E+01  2.80991376E+01 -2.97326644E+00  1.04962175E+01
  40   40   40     Zn   30  --   5.79185368E+01  2.84187783E+01  7.23155698E-01  1.05051473E+01
  41   41   41     Zn   30  --   5.82752710E+01  2.84232323E+01  1.39929574E-02  1.05061607E+01
  42   42   42     Zn   30  --   5.74297022E+01  2.75425147E+01 -1.55418233E+00  1.04951104E+01
  43   43   43     Zn   30  --   5.75524763E+01  2.74905678E+01 -1.91003782E+00  1.04974857E+01
  44   44   44     Zn   30  --   5.77006132E+01  2.73813771E+01 -5.28693513E-02  1.05073170E+01
  45   45   45     Zn   30  --   5.81110590E+01  2.86339878E+01 -1.07696564E-03  1.05073525E+01
  46   46   46     Zn   30  --   5.75537933E+01  2.83973196E+01 -3.90465555E-01  1.04976149E+01
  47   47   47     Zn   30  --   5.74882138E+01  2.74429384E+01  1.64395396E-01  1.04955873E+01
  48   48   48     Zn   30  --   5.88182420E+01  2.74477485E+01  1.98752368E-01  1.05096201E+01
  49   49   49     Zn   30  --   5.80051005E+01  2.73952396E+01  2.71224802E-01  1.05093660E+01
  50   50   50     Ag   47  --   1.18083719E+02  4.46147761E+01 -5.96069823E-02  1.82250906E+01
  51   51   51     Ag   47  --   1.22494652E+02  4.88957130E+01 -1.24739194E+00  1.82378396E+01
  52   52   52     Ag   47  --   1.17453945E+02  4.47024306E+01 -2.08871599E+00  1.81942491E+01
  53   53   53     Ag   47  --   1.16754130E+02  4.48873907E+01  2.08170804E+00  1.82319919E+01
  54   54   54     Ag   47  --   1.22215408E+02  4.46548489E+01 -1.78754307E-01  1.82311484E+01
  55   55   55     Ag   47  --   1.16910357E+02  4.84063247E+01  1.21045637E+00  1.81937920E+01
  56   56   56     Au   79  --   1.54059671E+02  7.45526341E+01  4.08908872E-01  1.84080877E+01
  57   57   57     Au   79  --   1.55592372E+02  7.74248907E+01 -2.26364600E+00  1.84095737E+01
  58   58   58     Au   79  --   1.53540424E+02  7.91494241E+01 -5.69128219E+00  1.84067362E+01
  59   59   59     Tl   81  --   1.53500831E+02  7.86309721E+01 -2.02832882E-01  1.41170621E+01
  60   60   60     Tl   81  --   1.48078343E+02  7.54316284E+01 -1.97195106E-01  1.41048574E+01
------------------------------------------------------------------------------------------------
  Sum                            5.23074072E+03  1.36524703E+03 -6.30757668E-11  6.05999997E+02
```

critic2 took 23.9 s, reading the grids included, with 16 threads (AMD EPYC).

The basins hold 606.000 of the cell's 606 valence electrons, and fill 775.12 of its 775.12 Å³. An atom's charge is the valence count that the calculation gives it, less the electrons N in its basin. Its radius is that of a sphere of the basin's volume.

| Site | Atoms | Fractional position | Valence | N | Charge (e) | Volume (Å³) | Radius (Å) |
| --- | --- | --- | --- | --- | --- | --- | --- |
| K | 1 | 0.501 0.917 0.001 | 9 | 8.121 | +0.879 | 16.04 | 1.56 |
| Tl1 | 1 | 0.336 0.765 0.499 | 15 | 14.117 | +0.883 | 22.75 | 1.76 |
| Tl2 | 1 | 0.670 0.576 0.498 | 15 | 14.105 | +0.895 | 21.94 | 1.74 |
| Zn1 | 1 | 0.401 0.089 0.747 | 12 | 10.497 | +1.503 | 8.50 | 1.27 |
| Zn2 | 1 | 0.258 0.414 0.256 | 12 | 10.496 | +1.504 | 8.52 | 1.27 |
| Zn3 | 1 | 0.903 0.087 0.750 | 12 | 10.505 | +1.495 | 8.58 | 1.27 |
| Zn4 | 1 | 0.762 0.412 0.250 | 12 | 10.506 | +1.494 | 8.64 | 1.27 |
| Zn5 | 1 | 0.739 0.413 0.742 | 12 | 10.495 | +1.505 | 8.51 | 1.27 |
| Zn6 | 1 | 0.599 0.748 0.252 | 12 | 10.498 | +1.502 | 8.53 | 1.27 |
| Zn7 | 1 | 0.240 0.420 0.752 | 12 | 10.507 | +1.493 | 8.55 | 1.27 |
| Zn8 | 1 | 0.094 0.748 0.249 | 12 | 10.507 | +1.493 | 8.61 | 1.27 |
| Zn9 | 1 | 0.071 0.754 0.750 | 12 | 10.498 | +1.502 | 8.53 | 1.27 |
| Zn10 | 1 | 0.930 0.084 0.257 | 12 | 10.496 | +1.504 | 8.52 | 1.27 |
| Zn11 | 1 | 0.572 0.754 0.752 | 12 | 10.510 | +1.490 | 8.72 | 1.28 |
| Zn12 | 1 | 0.425 0.079 0.247 | 12 | 10.509 | +1.491 | 8.60 | 1.27 |
| Ag1 | 1 | 0.998 0.927 0.507 | 19 | 18.225 | +0.775 | 17.50 | 1.61 |
| Ag2 | 1 | 0.658 0.087 0.482 | 19 | 18.238 | +0.762 | 18.15 | 1.63 |
| Ag3 | 1 | 0.841 0.258 0.000 | 19 | 18.194 | +0.806 | 17.40 | 1.61 |
| Ag4 | 1 | 0.331 0.247 0.496 | 19 | 18.232 | +0.768 | 17.30 | 1.60 |
| Ag5 | 1 | 0.023 0.416 0.521 | 19 | 18.231 | +0.769 | 18.11 | 1.63 |
| Ag6 | 1 | 0.158 0.575 0.001 | 19 | 18.194 | +0.806 | 17.32 | 1.61 |
| Au1 | 1 | 0.666 0.579 0.998 | 19 | 18.408 | +0.592 | 22.83 | 1.76 |
| Au2 | 1 | 0.000 0.918 0.002 | 19 | 18.410 | +0.590 | 23.06 | 1.77 |
| Au3 | 1 | 0.335 0.255 0.001 | 19 | 18.407 | +0.593 | 22.75 | 1.76 |
| F1 | 1 | 0.055 0.209 0.644 | 7 | 7.768 | -0.768 | 12.41 | 1.44 |
| F2 | 1 | 0.589 0.200 0.144 | 7 | 7.769 | -0.769 | 12.48 | 1.44 |
| F3 | 1 | 0.191 0.372 0.096 | 7 | 7.677 | -0.677 | 11.31 | 1.39 |
| F4 | 1 | 0.337 0.053 0.591 | 7 | 7.751 | -0.751 | 11.76 | 1.41 |
| F5 | 1 | 0.109 0.993 0.766 | 7 | 7.770 | -0.770 | 12.54 | 1.44 |
| F6 | 1 | 0.557 0.510 0.247 | 7 | 7.774 | -0.774 | 12.66 | 1.45 |
| F7 | 1 | 0.978 0.138 0.415 | 7 | 7.746 | -0.746 | 11.64 | 1.41 |
| F8 | 1 | 0.483 0.141 0.907 | 7 | 7.683 | -0.683 | 11.89 | 1.42 |
| F9 | 1 | 0.074 0.305 0.856 | 7 | 7.761 | -0.761 | 12.08 | 1.42 |
| F10 | 1 | 0.612 0.283 0.356 | 7 | 7.774 | -0.774 | 12.40 | 1.44 |
| F11 | 1 | 0.305 0.655 0.271 | 7 | 7.773 | -0.773 | 12.06 | 1.42 |
| F12 | 1 | 0.694 0.176 0.733 | 7 | 7.766 | -0.766 | 12.19 | 1.43 |
| F13 | 1 | 0.383 0.542 0.644 | 7 | 7.777 | -0.777 | 12.39 | 1.44 |
| F14 | 1 | 0.924 0.529 0.144 | 7 | 7.762 | -0.762 | 12.12 | 1.43 |
| F15 | 1 | 0.515 0.690 0.093 | 7 | 7.684 | -0.684 | 11.88 | 1.42 |
| F16 | 1 | 0.696 0.345 0.583 | 7 | 7.749 | -0.749 | 11.72 | 1.41 |
| F17 | 1 | 0.448 0.331 0.763 | 7 | 7.768 | -0.768 | 12.44 | 1.44 |
| F18 | 1 | 0.891 0.843 0.232 | 7 | 7.769 | -0.769 | 12.55 | 1.44 |
| F19 | 1 | 0.284 0.444 0.413 | 7 | 7.758 | -0.758 | 11.76 | 1.41 |
| F20 | 1 | 0.813 0.465 0.904 | 7 | 7.677 | -0.677 | 11.32 | 1.39 |
| F21 | 1 | 0.407 0.637 0.856 | 7 | 7.770 | -0.770 | 12.51 | 1.44 |
| F22 | 1 | 0.948 0.628 0.356 | 7 | 7.776 | -0.776 | 12.86 | 1.45 |
| F23 | 1 | 0.631 0.984 0.260 | 7 | 7.770 | -0.770 | 11.90 | 1.42 |
| F24 | 1 | 0.034 0.513 0.731 | 7 | 7.766 | -0.766 | 11.61 | 1.40 |
| F25 | 1 | 0.723 0.874 0.644 | 7 | 7.777 | -0.777 | 12.67 | 1.45 |
| F26 | 1 | 0.255 0.858 0.145 | 7 | 7.767 | -0.767 | 12.40 | 1.44 |
| F27 | 1 | 0.867 0.047 0.094 | 7 | 7.682 | -0.682 | 11.79 | 1.41 |
| F28 | 1 | 0.025 0.703 0.593 | 7 | 7.766 | -0.766 | 11.91 | 1.42 |
| F29 | 1 | 0.771 0.651 0.757 | 7 | 7.773 | -0.773 | 12.63 | 1.44 |
| F30 | 1 | 0.223 0.175 0.237 | 7 | 7.769 | -0.769 | 12.42 | 1.44 |
| F31 | 1 | 0.679 0.828 0.409 | 7 | 7.758 | -0.758 | 11.77 | 1.41 |
| F32 | 1 | 0.133 0.788 0.909 | 7 | 7.684 | -0.684 | 11.85 | 1.41 |
| F33 | 1 | 0.746 0.972 0.856 | 7 | 7.770 | -0.770 | 12.54 | 1.44 |
| F34 | 1 | 0.276 0.963 0.358 | 7 | 7.774 | -0.774 | 12.39 | 1.44 |
| F35 | 1 | 0.963 0.318 0.265 | 7 | 7.764 | -0.764 | 12.05 | 1.42 |
| F36 | 1 | 0.368 0.853 0.738 | 7 | 7.774 | -0.774 | 12.25 | 1.43 |

For an error bar the charges were found again in r²SCAN with lighter settings: 500 eV, a 2×2×1 mesh, a grid of 108×128×180 points and no rVV10.

```
* Integrated atomic properties
# Integrable properties 1 to 4
# Id   cp   ncp   Name  Z   mult     Volume            Pop             Lap          electrons
  1    1    1      F    9   --   8.36031729E+01  9.86276381E+00  2.03911317E-01  7.76723316E+00
  2    2    2      F    9   --   8.40812244E+01  9.75816798E+00  1.94496208E-01  7.76937994E+00
  3    3    3      F    9   --   7.62375749E+01  9.62433805E+00  3.11986228E+00  7.67752909E+00
  4    4    4      F    9   --   7.91705164E+01  9.69198927E+00 -7.22825849E-01  7.75093028E+00
  5    5    5      F    9   --   8.48096401E+01  9.85364892E+00  1.47890070E+00  7.77218919E+00
  6    6    6      F    9   --   8.55917774E+01  9.76580743E+00 -4.00430248E+00  7.77541166E+00
  7    7    7      F    9   --   7.83572390E+01  9.71005415E+00 -5.90515404E-01  7.74561754E+00
  8    8    8      F    9   --   8.01994239E+01  9.71816762E+00  8.12428169E-01  7.68389773E+00
  9    9    9      F    9   --   8.13656611E+01  1.00699378E+01 -5.03090587E-01  7.76083611E+00
  10   10   10     F    9   --   8.35916496E+01  9.88477975E+00  4.18652783E-01  7.77351240E+00
  11   11   11     F    9   --   8.12920542E+01  9.84704703E+00  6.65884099E+00  7.77298063E+00
  12   12   12     F    9   --   8.23905752E+01  9.76437650E+00  2.26976549E+00  7.76786507E+00
  13   13   13     F    9   --   8.35365304E+01  9.77077004E+00 -4.93532216E-01  7.77627824E+00
  14   14   14     F    9   --   8.16408398E+01  9.81776663E+00 -3.72602167E-01  7.76186349E+00
  15   15   15     F    9   --   8.01056825E+01  9.63187748E+00  2.63307775E+00  7.68462786E+00
  16   16   16     F    9   --   7.89796437E+01  9.91856437E+00 -5.70125762E-01  7.74973554E+00
  17   17   17     F    9   --   8.40575325E+01  9.73043861E+00  6.61029878E-02  7.76984561E+00
  18   18   18     F    9   --   8.48029368E+01  9.82541377E+00  3.21090556E+00  7.77068408E+00
  19   19   19     F    9   --   7.91801529E+01  9.74579068E+00  5.87383143E-01  7.75772458E+00
  20   20   20     F    9   --   7.62807102E+01  9.62903664E+00  2.54275647E+00  7.67791617E+00
  21   21   21     F    9   --   8.42840138E+01  9.77878354E+00  5.95841103E-01  7.76946607E+00
  22   22   22     F    9   --   8.67882973E+01  9.77783433E+00  2.11972056E-01  7.77677006E+00
  23   23   23     F    9   --   8.01494744E+01  9.83130372E+00  1.90447350E+00  7.76961353E+00
  24   24   24     F    9   --   7.82337880E+01  9.73360179E+00  1.88352767E+00  7.76649489E+00
  25   25   25     F    9   --   8.54477920E+01  1.00209599E+01  3.23562403E-01  7.77665642E+00
  26   26   26     F    9   --   8.35277968E+01  9.77813008E+00 -4.15952573E-01  7.76707818E+00
  27   27   27     F    9   --   7.95271634E+01  9.72588822E+00  3.29765211E-01  7.68287298E+00
  28   28   28     F    9   --   8.01763371E+01  9.76432149E+00 -5.94575527E-01  7.76501121E+00
  29   29   29     F    9   --   8.53921067E+01  9.75865582E+00 -1.79441382E+00  7.77480826E+00
  30   30   30     F    9   --   8.39488004E+01  9.73745829E+00  1.23153092E+01  7.77089708E+00
  31   31   31     F    9   --   7.93079902E+01  9.71311195E+00  6.89745126E-01  7.75833753E+00
  32   32   32     F    9   --   7.99404306E+01  9.63069110E+00  5.01271400E-01  7.68512469E+00
  33   33   33     F    9   --   8.44563571E+01  9.75274632E+00 -6.52813786E-01  7.76942444E+00
  34   34   34     F    9   --   8.34259171E+01  9.74836806E+00 -1.60945139E+00  7.77339086E+00
  35   35   35     F    9   --   8.14312003E+01  9.76207667E+00 -2.83421975E-01  7.76576640E+00
  36   36   36     F    9   --   8.24998271E+01  9.76619603E+00 -1.50383712E-01  7.77394404E+00
  37   37   37     K    19  --   1.08438900E+02  1.83061251E+01 -5.06535529E+00  8.12267066E+00
  38   38   38     Zn   30  --   5.74383634E+01  2.71874056E+01 -1.26372299E+00  1.04949222E+01
  39   39   39     Zn   30  --   5.75876882E+01  3.36909985E+01 -2.26300813E+01  1.04942189E+01
  40   40   40     Zn   30  --   5.79941561E+01  2.77871322E+01  2.48464744E-01  1.05028043E+01
  41   41   41     Zn   30  --   5.83247550E+01  2.75712287E+01  1.24908880E+00  1.05035485E+01
  42   42   42     Zn   30  --   5.74635926E+01  2.81426370E+01 -5.77703977E+00  1.04924575E+01
  43   43   43     Zn   30  --   5.76144901E+01  2.72200259E+01 -2.12992369E+00  1.04955424E+01
  44   44   44     Zn   30  --   5.77872608E+01  2.74700186E+01 -1.05537215E+00  1.05051185E+01
  45   45   45     Zn   30  --   5.81981579E+01  2.84560826E+01 -2.35500285E+00  1.05051562E+01
  46   46   46     Zn   30  --   5.75904702E+01  2.74613655E+01 -1.31541600E+00  1.04957588E+01
  47   47   47     Zn   30  --   5.75308768E+01  2.71616233E+01 -1.36353608E+00  1.04933883E+01
  48   48   48     Zn   30  --   5.88835436E+01  2.71453816E+01  6.97783848E-02  1.05072093E+01
  49   49   49     Zn   30  --   5.80952847E+01  2.75721044E+01 -1.90010025E+00  1.05071330E+01
  50   50   50     Ag   47  --   1.18361455E+02  4.45987942E+01  1.14787522E+00  1.82273410E+01
  51   51   51     Ag   47  --   1.22570213E+02  4.57107067E+01 -2.26891393E-01  1.82385258E+01
  52   52   52     Ag   47  --   1.17770575E+02  4.91699461E+01 -2.85598383E+00  1.81974248E+01
  53   53   53     Ag   47  --   1.17077549E+02  4.46698804E+01 -3.75015915E-01  1.82346657E+01
  54   54   54     Ag   47  --   1.22301884E+02  4.45525291E+01 -6.67740354E-01  1.82322750E+01
  55   55   55     Ag   47  --   1.17247549E+02  4.47398413E+01 -1.04009567E+00  1.81969795E+01
  56   56   56     Au   79  --   1.53900995E+02  7.98522836E+01  1.34980621E+01  1.84059907E+01
  57   57   57     Au   79  --   1.55329028E+02  7.34055699E+01 -5.43571896E+00  1.84069313E+01
  58   58   58     Au   79  --   1.53347615E+02  7.48841502E+01  3.19264658E+00  1.84042309E+01
  59   59   59     Tl   81  --   1.53853116E+02  7.95625402E+01  3.99956297E+00  1.41190464E+01
  60   60   60     Tl   81  --   1.48221374E+02  7.41198773E+01  1.85697339E+00  1.41049416E+01
------------------------------------------------------------------------------------------------
  Sum                            5.23074072E+03  1.36233911E+03 -3.55329099E-11  6.05999996E+02
```

critic2 took 10.7 s, reading the grids included, with 16 threads (AMD EPYC).

Then they were found with those settings in the hybrid HSE06.

```
       N       E                     dE             d eps       ncg     rms          rms(c)
DAV:   1    -0.255916619518E+03   -0.25592E+03   -0.49507E+00  4712   0.574E+01    0.924E+00
DAV:   2    -0.256107022390E+03   -0.19040E+00   -0.18337E+00  4392   0.621E+00    0.723E+00
DAV:   3    -0.256107867084E+03   -0.84469E-03   -0.11463E-01  4720   0.291E+00    0.538E+00
DAV:   4    -0.256104882481E+03    0.29846E-02   -0.19537E-02  3960   0.157E+00    0.388E+00
DAV:   5    -0.256103729417E+03    0.11531E-02   -0.28084E-03  1560   0.610E-01    0.282E+00
DAV:   6    -0.256103319205E+03    0.41021E-03   -0.20920E-03  1576   0.277E-01    0.217E+00
DAV:   7    -0.256103191078E+03    0.12813E-03   -0.13292E-03  1488   0.210E-01    0.158E+00
DAV:   8    -0.256103153473E+03    0.37605E-04   -0.87307E-04  1448   0.226E-01    0.127E+00
DAV:   9    -0.256103171966E+03   -0.18494E-04   -0.75458E-04  1424   0.194E-01    0.971E-01
DAV:  10    -0.256103200206E+03   -0.28239E-04   -0.52646E-04  1424   0.218E-01    0.747E-01
DAV:  11    -0.256103237380E+03   -0.37175E-04   -0.45265E-04  1416   0.162E-01    0.585E-01
DAV:  12    -0.256103275261E+03   -0.37881E-04   -0.39020E-04  1392   0.183E-01    0.455E-01
DAV:  13    -0.256103303966E+03   -0.28705E-04   -0.26054E-04  1376   0.145E-01    0.346E-01
DAV:  14    -0.256103329798E+03   -0.25832E-04   -0.22908E-04  1376   0.130E-01
   1 F= -.25610333E+03 E0= -.25610333E+03  d E =-.198114E-88
```

```
* Integrated atomic properties
# Integrable properties 1 to 4
# Id   cp   ncp   Name  Z   mult     Volume            Pop             Lap          electrons
  1    1    1      F    9   --   8.42212582E+01  9.87571167E+00  1.39260070E-01  7.78020778E+00
  2    2    2      F    9   --   8.45754065E+01  9.77032332E+00  1.43850421E-01  7.78136668E+00
  3    3    3      F    9   --   7.67070881E+01  9.64059536E+00  3.22454765E+00  7.69351525E+00
  4    4    4      F    9   --   7.96277345E+01  9.70832848E+00 -8.07403765E-01  7.76706354E+00
  5    5    5      F    9   --   8.53740683E+01  9.86405354E+00  1.60779934E+00  7.78259864E+00
  6    6    6      F    9   --   8.61448414E+01  9.77657092E+00 -3.87991002E+00  7.78612636E+00
  7    7    7      F    9   --   7.88335160E+01  9.72509280E+00 -4.53495500E-01  7.76045352E+00
  8    8    8      F    9   --   8.06511258E+01  9.73393506E+00  8.87126648E-01  7.69939305E+00
  9    9    9      F    9   --   8.19221686E+01  1.00830414E+01 -5.28409672E-01  7.77396901E+00
  10   10   10     F    9   --   8.41893476E+01  9.89862892E+00  4.99207253E-01  7.78735062E+00
  11   11   11     F    9   --   8.17083612E+01  9.85808997E+00  7.53280272E+00  7.78387621E+00
  12   12   12     F    9   --   8.28138801E+01  9.77403634E+00  2.31586257E+00  7.77738296E+00
  13   13   13     F    9   --   8.40835300E+01  9.78507542E+00 -5.83749117E-02  7.79048625E+00
  14   14   14     F    9   --   8.22040279E+01  9.83110452E+00 -3.23171574E-01  7.77510899E+00
  15   15   15     F    9   --   8.05535184E+01  9.64739318E+00  3.11670657E+00  7.69983270E+00
  16   16   16     F    9   --   7.94655575E+01  9.93479306E+00 -3.54236947E-01  7.76586975E+00
  17   17   17     F    9   --   8.45978175E+01  9.74052276E+00  4.73490122E-01  7.77987500E+00
  18   18   18     F    9   --   8.53615883E+01  9.83576017E+00  3.40781570E+00  7.78100286E+00
  19   19   19     F    9   --   7.96420674E+01  9.76291212E+00  4.05878839E-01  7.77464236E+00
  20   20   20     F    9   --   7.67492792E+01  9.64552684E+00  2.66555103E+00  7.69411343E+00
  21   21   21     F    9   --   8.47791140E+01  9.79083853E+00  6.08187115E-01  7.78136561E+00
  22   22   22     F    9   --   8.74035612E+01  9.79222519E+00  1.67250246E-01  7.79109601E+00
  23   23   23     F    9   --   8.05064951E+01  9.84112049E+00  1.95698099E+00  7.77925594E+00
  24   24   24     F    9   --   7.86209553E+01  9.74392965E+00  1.91567132E+00  7.77663254E+00
  25   25   25     F    9   --   8.60105604E+01  1.00350149E+01  2.07978208E-01  7.79073243E+00
  26   26   26     F    9   --   8.40125342E+01  9.79006200E+00 -4.05110130E-01  7.77885811E+00
  27   27   27     F    9   --   7.99616208E+01  9.74187205E+00  7.87260331E-02  7.69855528E+00
  28   28   28     F    9   --   8.06782602E+01  9.78157924E+00 -7.30020424E-01  7.78209365E+00
  29   29   29     F    9   --   8.59392523E+01  9.76933563E+00 -1.20480611E+00  7.78543725E+00
  30   30   30     F    9   --   8.44972906E+01  9.74768358E+00  1.32497191E+01  7.78107583E+00
  31   31   31     F    9   --   7.97678188E+01  9.73030672E+00  5.61356488E-01  7.77531284E+00
  32   32   32     F    9   --   8.03759932E+01  9.64594491E+00  3.82708851E-01  7.70005329E+00
  33   33   33     F    9   --   8.49569014E+01  9.76495072E+00 -5.45536645E-01  7.78145254E+00
  34   34   34     F    9   --   8.40177859E+01  9.76233954E+00 -1.48183442E+00  7.78730779E+00
  35   35   35     F    9   --   8.18294965E+01  9.77148029E+00 -6.61615227E-01  7.77498948E+00
  36   36   36     F    9   --   8.28690472E+01  9.77664151E+00 -5.17796165E-02  7.78418247E+00
  37   37   37     K    19  --   1.08529138E+02  1.82999742E+01 -4.93857594E+00  8.11655338E+00
  38   38   38     Zn   30  --   5.66947246E+01  2.71690945E+01 -1.32631738E+00  1.04769356E+01
  39   39   39     Zn   30  --   5.68239210E+01  3.36732478E+01 -2.33285227E+01  1.04766331E+01
  40   40   40     Zn   30  --   5.72380041E+01  2.77686800E+01  2.65766869E-01  1.04844242E+01
  41   41   41     Zn   30  --   5.75400256E+01  2.75525217E+01  1.25377951E+00  1.04848922E+01
  42   42   42     Zn   30  --   5.67033425E+01  2.81247179E+01 -5.91649263E+00  1.04746188E+01
  43   43   43     Zn   30  --   5.68589759E+01  2.72015662E+01 -2.25364823E+00  1.04774125E+01
  44   44   44     Zn   30  --   5.70419699E+01  2.74514881E+01 -1.05937686E+00  1.04866439E+01
  45   45   45     Zn   30  --   5.74297142E+01  2.84373908E+01 -2.41227146E+00  1.04865796E+01
  46   46   46     Zn   30  --   5.68391039E+01  2.74427237E+01 -1.36598718E+00  1.04775074E+01
  47   47   47     Zn   30  --   5.67817987E+01  2.71429704E+01 -1.44478992E+00  1.04748942E+01
  48   48   48     Zn   30  --   5.80720150E+01  2.71260163E+01  6.78861295E-02  1.04879413E+01
  49   49   49     Zn   30  --   5.73249304E+01  2.75535847E+01 -1.92235399E+00  1.04884629E+01
  50   50   50     Ag   47  --   1.17603786E+02  4.45812681E+01  1.65373171E+00  1.82100122E+01
  51   51   51     Ag   47  --   1.21742643E+02  4.56918896E+01  2.56463918E-01  1.82200605E+01
  52   52   52     Ag   47  --   1.16987081E+02  4.91504203E+01 -2.90425316E+00  1.81780221E+01
  53   53   53     Ag   47  --   1.16356537E+02  4.46518546E+01 -4.57587675E-01  1.82168135E+01
  54   54   54     Ag   47  --   1.21440284E+02  4.45328717E+01 -7.68213871E-01  1.82128792E+01
  55   55   55     Ag   47  --   1.16474339E+02  4.47209099E+01 -9.26545225E-01  1.81780926E+01
  56   56   56     Au   79  --   1.52998456E+02  7.98261758E+01  1.20585840E+01  1.83807714E+01
  57   57   57     Au   79  --   1.54385009E+02  7.33801798E+01 -5.73846006E+00  1.83818774E+01
  58   58   58     Au   79  --   1.52459820E+02  7.48591119E+01  2.31861470E+00  1.83797372E+01
  59   59   59     Tl   81  --   1.53184826E+02  7.95313387E+01  2.90755989E+00  1.40884507E+01
  60   60   60     Tl   81  --   1.47577408E+02  7.40916170E+01  1.91823729E+00  1.40771446E+01
------------------------------------------------------------------------------------------------
  Sum                            5.23074072E+03  1.36233843E+03  7.14694970E-12  6.05999996E+02
```

The error bar is the root of the sum of the squares of the two changes in each element's mean. It covers the settings and the choice between these two functionals, and not the choice of how to divide space.

| Element | First run (e) | Lighter settings (e) | HSE06 (e) | ± |
| --- | --- | --- | --- | --- |
| K | +0.879 | +0.877 | +0.883 | 0.006 |
| Tl | +0.889 | +0.888 | +0.917 | 0.029 |
| Zn | +1.498 | +1.500 | +1.519 | 0.019 |
| Ag | +0.781 | +0.779 | +0.797 | 0.019 |
| Au | +0.592 | +0.594 | +0.619 | 0.025 |
| F | -0.753 | -0.753 | -0.766 | 0.013 |

Hirshfeld's rule divides space otherwise. It shares the density at each point among the atoms in proportion to their free, neutral densities, and usually gives smaller charges. Here it was applied to the smooth valence density of the first run.

```
* Integrated atomic properties
# Integrable properties 1 to 4
# Id   cp   ncp   Name  Z   mult     Volume            Pop             Lap          electrons
  1    1    1      F    9   --   5.86338182E+01  9.27402547E+00 -1.98803424E+00  7.25442336E+00
  2    2    2      F    9   --   5.92506333E+01  9.27357969E+00 -1.98927584E+00  7.25934117E+00
  3    3    3      F    9   --   5.60778708E+01  9.17879165E+00 -1.93161670E+00  7.20177625E+00
  4    4    4      F    9   --   5.66710332E+01  9.22937774E+00 -1.96394892E+00  7.25796422E+00
  5    5    5      F    9   --   5.75573162E+01  9.21669574E+00 -2.13549751E+00  7.21804188E+00
  6    6    6      F    9   --   5.77366218E+01  9.20190089E+00 -2.14969518E+00  7.21888632E+00
  7    7    7      F    9   --   5.63134069E+01  9.24912796E+00 -1.92551621E+00  7.25970167E+00
  8    8    8      F    9   --   5.88166119E+01  9.23887713E+00 -1.90038050E+00  7.21718714E+00
  9    9    9      F    9   --   5.73381020E+01  9.24382279E+00 -2.00554118E+00  7.24650750E+00
  10   10   10     F    9   --   5.83351413E+01  9.26879946E+00 -2.03171936E+00  7.25282567E+00
  11   11   11     F    9   --   5.55905565E+01  9.20291964E+00 -2.18226386E+00  7.21578023E+00
  12   12   12     F    9   --   5.63507453E+01  9.24267823E+00 -2.13620035E+00  7.21472762E+00
  13   13   13     F    9   --   5.83329699E+01  9.30018792E+00 -2.04443509E+00  7.25393743E+00
  14   14   14     F    9   --   5.74848285E+01  9.24079087E+00 -2.00422990E+00  7.24845061E+00
  15   15   15     F    9   --   5.86508673E+01  9.24563607E+00 -1.91088814E+00  7.21529586E+00
  16   16   16     F    9   --   5.62654694E+01  9.35071959E+00 -1.97998697E+00  7.25338676E+00
  17   17   17     F    9   --   5.72942997E+01  9.22339910E+00 -2.13085336E+00  7.21732173E+00
  18   18   18     F    9   --   5.75987099E+01  9.28515883E+00 -2.13542096E+00  7.21773431E+00
  19   19   19     F    9   --   5.64151572E+01  9.28212866E+00 -1.99178580E+00  7.26034543E+00
  20   20   20     F    9   --   5.61771389E+01  9.22488596E+00 -1.92828297E+00  7.20438091E+00
  21   21   21     F    9   --   5.93488219E+01  9.35291038E+00 -1.99207717E+00  7.25921271E+00
  22   22   22     F    9   --   5.99973454E+01  9.24019518E+00 -2.01953793E+00  7.25563966E+00
  23   23   23     F    9   --   5.50393307E+01  9.20818103E+00 -2.19069417E+00  7.20927555E+00
  24   24   24     F    9   --   5.41738335E+01  9.26327463E+00 -2.17593127E+00  7.21071419E+00
  25   25   25     F    9   --   5.93673233E+01  9.25178585E+00 -2.03150815E+00  7.25485247E+00
  26   26   26     F    9   --   5.89527986E+01  9.23848521E+00 -1.99415402E+00  7.25502432E+00
  27   27   27     F    9   --   5.84920739E+01  9.19772297E+00 -1.89684473E+00  7.21782004E+00
  28   28   28     F    9   --   5.68626981E+01  9.26452924E+00 -2.01347154E+00  7.26333756E+00
  29   29   29     F    9   --   5.76940150E+01  9.19010996E+00 -2.14651069E+00  7.21895468E+00
  30   30   30     F    9   --   5.71750635E+01  9.20276444E+00 -2.13801569E+00  7.21685167E+00
  31   31   31     F    9   --   5.65192954E+01  9.24406411E+00 -1.98871130E+00  7.26068143E+00
  32   32   32     F    9   --   5.83767423E+01  9.24258174E+00 -1.92113259E+00  7.21156100E+00
  33   33   33     F    9   --   5.94969635E+01  9.24897932E+00 -1.98564197E+00  7.26015789E+00
  34   34   34     F    9   --   5.83759679E+01  9.24705437E+00 -2.02336334E+00  7.25455012E+00
  35   35   35     F    9   --   5.59381441E+01  9.21594265E+00 -2.13585233E+00  7.21297711E+00
  36   36   36     F    9   --   5.61013079E+01  9.19070389E+00 -2.19634540E+00  7.21240682E+00
  37   37   37     K    19  --   1.52414578E+02  1.87535568E+01  3.40156820E+00  8.85882368E+00
  38   38   38     Zn   30  --   1.06143067E+02  2.89457206E+01  4.04447291E+00  1.15731161E+01
  39   39   39     Zn   30  --   1.06107544E+02  2.91721656E+01  4.05641608E+00  1.15741527E+01
  40   40   40     Zn   30  --   1.06892486E+02  2.94923078E+01  4.01708532E+00  1.15838086E+01
  41   41   41     Zn   30  --   1.07224640E+02  2.94908476E+01  3.97457794E+00  1.15785042E+01
  42   42   42     Zn   30  --   1.05757877E+02  2.86171281E+01  4.08211552E+00  1.15747408E+01
  43   43   43     Zn   30  --   1.06217868E+02  2.85591335E+01  4.01875712E+00  1.15711306E+01
  44   44   44     Zn   30  --   1.05170406E+02  2.84557224E+01  4.01702469E+00  1.15868502E+01
  45   45   45     Zn   30  --   1.06486411E+02  2.97032670E+01  3.97571253E+00  1.15814832E+01
  46   46   46     Zn   30  --   1.06017262E+02  2.94652919E+01  4.01552689E+00  1.15706862E+01
  47   47   47     Zn   30  --   1.05632591E+02  2.85128659E+01  4.06441174E+00  1.15707398E+01
  48   48   48     Zn   30  --   1.07645152E+02  2.85030269E+01  3.90552318E+00  1.15698913E+01
  49   49   49     Zn   30  --   1.05904147E+02  2.84605652E+01  3.96292598E+00  1.15802365E+01
  50   50   50     Ag   47  --   1.43305901E+02  4.50760430E+01  1.90058361E+00  1.86837792E+01
  51   51   51     Ag   47  --   1.46173465E+02  4.93341553E+01  1.80738928E+00  1.86738133E+01
  52   52   52     Ag   47  --   1.45777943E+02  4.51804548E+01  2.04785710E+00  1.86717950E+01
  53   53   53     Ag   47  --   1.40972949E+02  4.53462174E+01  1.90527160E+00  1.86885250E+01
  54   54   54     Ag   47  --   1.46196290E+02  4.50985237E+01  1.83419764E+00  1.86725776E+01
  55   55   55     Ag   47  --   1.45192060E+02  4.88879633E+01  2.07064190E+00  1.86749554E+01
  56   56   56     Au   79  --   1.66236783E+02  7.49064637E+01  1.54889653E+00  1.87648567E+01
  57   57   57     Au   79  --   1.67324781E+02  7.77682159E+01  1.50173171E+00  1.87563283E+01
  58   58   58     Au   79  --   1.65724813E+02  7.95055118E+01  1.55275983E+00  1.87657892E+01
  59   59   59     Tl   81  --   1.85648956E+02  7.92026488E+01  2.72868795E+00  1.46950780E+01
  60   60   60     Tl   81  --   1.81769732E+02  7.60364437E+01  2.88123006E+00  1.47163018E+01
------------------------------------------------------------------------------------------------
  Sum                            5.23074072E+03  1.36524703E+03  4.82960782E-10  6.05999997E+02
```

critic2 took 42.6 s, reading the grids included, with 16 threads (AMD EPYC).

| Element | Valence | Mean N | Hirshfeld charge (e) | Bader charge (e) |
| --- | --- | --- | --- | --- |
| K | 9 | 8.859 | +0.141 | +0.879 |
| Tl | 15 | 14.706 | +0.294 | +0.889 |
| Zn | 12 | 11.576 | +0.424 | +1.498 |
| Ag | 19 | 18.678 | +0.322 | +0.781 |
| Au | 19 | 18.762 | +0.238 | +0.592 |
| F | 7 | 7.235 | -0.235 | -0.753 |

The nominal charges are oxidation states that were assumed with the composition, and not calculated, so they need not be this structure's. Against them the mean Bader charges are K +0.88 for +1 (88%), Tl +0.89 for +1 (89%), Zn +1.50 for +2 (75%), Ag +0.78 for +1 (78%), Au +0.59 for +1 (59%) and F -0.75 for -1 (75%).

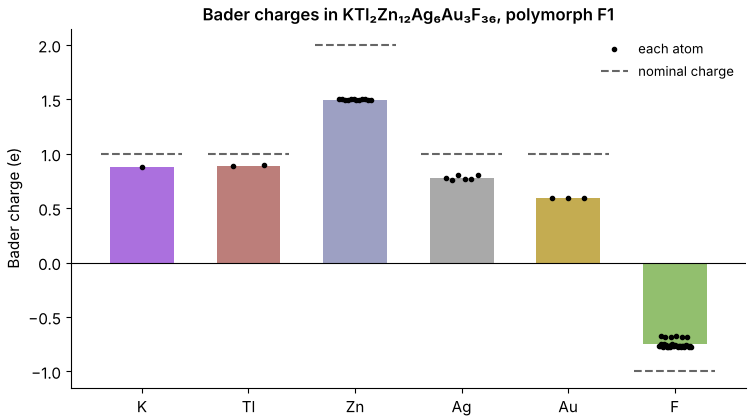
The Bader charge of each atom (dots) and each element's mean (bars), with the assumed nominal charges (dashed).

Neighbours are pairs with no third atom in the sphere that they span, and within 1.2 times either atom's nearest distance, with each distance scaled by the two covalent radii. A contact with under a fifth of the density of the densest one between the same elements is left out, as is one whose line dips twice. Along each pair's straight line the density of all electrons was interpolated, and its least value found. That lies close to the bond critical point of an unbent bond. It is low where closed shells touch, and higher where electrons are shared. Its place divides the distance into two radii.

| Pair | Distance (Å) | In the cell | Least density (e/Å³) | First radius (Å) | Second radius (Å) |
| --- | --- | --- | --- | --- | --- |
| Au2–F27 | 2.044 | 1 | 0.681 | 1.08 | 0.96 |
| Au3–F8 | 2.050 | 1 | 0.670 | 1.09 | 0.96 |
| Au2–F32 | 2.053 | 1 | 0.662 | 1.09 | 0.96 |
| Au3–F3 | 2.053 | 1 | 0.663 | 1.09 | 0.96 |
| Au1–F15 | 2.055 | 1 | 0.662 | 1.09 | 0.97 |
| Au1–F20 | 2.056 | 1 | 0.659 | 1.09 | 0.97 |
| Zn9–F28 | 1.964 | 1 | 0.537 | 0.96 | 1.00 |
| Zn2–F19 | 1.969 | 1 | 0.529 | 0.96 | 1.00 |
| Zn6–F31 | 1.973 | 1 | 0.525 | 0.97 | 1.01 |
| Zn10–F7 | 1.974 | 1 | 0.524 | 0.97 | 1.01 |
| Zn1–F4 | 1.980 | 1 | 0.514 | 0.97 | 1.01 |
| Zn5–F16 | 1.985 | 1 | 0.509 | 0.97 | 1.01 |
| Zn8–F26 | 1.998 | 1 | 0.493 | 0.98 | 1.02 |
| Zn4–F2 | 2.005 | 1 | 0.486 | 0.98 | 1.02 |
| Zn7–F21 | 2.008 | 1 | 0.481 | 0.98 | 1.02 |
| Zn8–F22 | 2.008 | 1 | 0.483 | 0.98 | 1.02 |
| Zn9–F32 | 2.011 | 1 | 0.472 | 0.99 | 1.03 |
| Zn12–F10 | 2.014 | 1 | 0.475 | 0.99 | 1.03 |
| Zn3–F33 | 2.017 | 1 | 0.471 | 0.99 | 1.03 |
| Zn3–F25 | 2.021 | 1 | 0.467 | 0.99 | 1.03 |
| Zn5–F12 | 2.021 | 1 | 0.462 | 0.99 | 1.03 |
| Zn6–F15 | 2.021 | 1 | 0.460 | 0.99 | 1.03 |
| Zn7–F9 | 2.021 | 1 | 0.466 | 0.99 | 1.03 |
| Zn4–F35 | 2.022 | 1 | 0.452 | 0.99 | 1.03 |
| Zn10–F35 | 2.022 | 1 | 0.459 | 0.99 | 1.03 |
| Zn11–F33 | 2.022 | 1 | 0.467 | 0.99 | 1.03 |
| Zn12–F26 | 2.024 | 1 | 0.464 | 0.99 | 1.03 |
| Zn2–F3 | 2.026 | 1 | 0.453 | 0.99 | 1.03 |
| Zn8–F14 | 2.027 | 1 | 0.458 | 0.99 | 1.03 |
| Zn11–F21 | 2.027 | 1 | 0.460 | 0.99 | 1.03 |
| Zn2–F35 | 2.028 | 1 | 0.453 | 0.99 | 1.03 |
| Zn3–F9 | 2.028 | 1 | 0.457 | 0.99 | 1.03 |
| Zn1–F12 | 2.031 | 1 | 0.449 | 1.00 | 1.04 |
| Zn12–F30 | 2.031 | 1 | 0.444 | 1.00 | 1.04 |
| Zn5–F24 | 2.033 | 1 | 0.448 | 1.00 | 1.04 |
| Zn7–F17 | 2.033 | 1 | 0.442 | 1.00 | 1.04 |
| Zn4–F14 | 2.034 | 1 | 0.451 | 1.00 | 1.04 |
| Zn7–F13 | 2.034 | 1 | 0.453 | 1.00 | 1.04 |
| Zn12–F2 | 2.034 | 1 | 0.452 | 1.00 | 1.04 |
| Zn7–F1 | 2.035 | 1 | 0.452 | 1.00 | 1.04 |
| Zn3–F1 | 2.036 | 1 | 0.450 | 1.00 | 1.04 |
| Zn1–F8 | 2.037 | 1 | 0.442 | 1.00 | 1.04 |
| Zn2–F11 | 2.037 | 1 | 0.444 | 1.00 | 1.04 |
| Zn5–F20 | 2.038 | 1 | 0.439 | 1.00 | 1.04 |
| Zn11–F25 | 2.038 | 1 | 0.449 | 1.00 | 1.04 |
| Zn1–F36 | 2.039 | 1 | 0.442 | 1.00 | 1.04 |
| Zn5–F17 | 2.039 | 1 | 0.441 | 1.00 | 1.04 |
| Zn10–F18 | 2.040 | 1 | 0.441 | 1.00 | 1.04 |
| Zn1–F17 | 2.041 | 1 | 0.440 | 1.00 | 1.04 |
| Zn1–F5 | 2.042 | 1 | 0.439 | 1.00 | 1.04 |
| Zn3–F12 | 2.043 | 1 | 0.429 | 1.00 | 1.04 |
| Zn6–F23 | 2.043 | 1 | 0.437 | 1.00 | 1.04 |
| Zn9–F5 | 2.043 | 1 | 0.438 | 1.00 | 1.04 |
| Zn10–F23 | 2.043 | 1 | 0.437 | 1.00 | 1.04 |
| Zn4–F22 | 2.045 | 1 | 0.441 | 1.00 | 1.04 |
| Zn6–F6 | 2.046 | 1 | 0.434 | 1.00 | 1.04 |
| Zn6–F18 | 2.046 | 1 | 0.435 | 1.00 | 1.04 |
| Zn11–F13 | 2.046 | 1 | 0.440 | 1.00 | 1.04 |
| Zn2–F30 | 2.048 | 1 | 0.432 | 1.00 | 1.04 |
| Zn12–F34 | 2.048 | 1 | 0.438 | 1.00 | 1.04 |
| Zn5–F29 | 2.049 | 1 | 0.431 | 1.00 | 1.04 |
| Zn8–F34 | 2.049 | 1 | 0.437 | 1.00 | 1.04 |
| Zn8–F18 | 2.049 | 1 | 0.425 | 1.00 | 1.04 |
| Zn10–F30 | 2.049 | 1 | 0.431 | 1.00 | 1.04 |
| Zn6–F11 | 2.050 | 1 | 0.430 | 1.00 | 1.05 |
| Zn9–F24 | 2.050 | 1 | 0.430 | 1.00 | 1.05 |
| Zn9–F36 | 2.057 | 1 | 0.424 | 1.01 | 1.05 |
| Zn9–F29 | 2.057 | 1 | 0.423 | 1.01 | 1.05 |
| Zn11–F29 | 2.057 | 1 | 0.416 | 1.01 | 1.05 |
| Zn2–F6 | 2.058 | 1 | 0.422 | 1.01 | 1.05 |
| Zn12–F23 | 2.059 | 1 | 0.413 | 1.01 | 1.05 |
| Zn4–F10 | 2.060 | 1 | 0.425 | 1.01 | 1.05 |
| Zn3–F5 | 2.061 | 1 | 0.412 | 1.01 | 1.05 |
| Zn4–F6 | 2.062 | 1 | 0.411 | 1.01 | 1.05 |
| Zn10–F27 | 2.062 | 1 | 0.415 | 1.01 | 1.05 |
| Zn7–F24 | 2.068 | 1 | 0.404 | 1.01 | 1.05 |
| Zn11–F36 | 2.074 | 1 | 0.399 | 1.02 | 1.06 |
| Zn8–F11 | 2.097 | 1 | 0.378 | 1.03 | 1.07 |
| Tl2–F28 | 2.562 | 1 | 0.220 | 1.38 | 1.18 |
| Tl1–F28 | 2.571 | 1 | 0.217 | 1.39 | 1.18 |
| Tl1–F4 | 2.628 | 1 | 0.194 | 1.42 | 1.21 |
| Tl2–F16 | 2.645 | 1 | 0.186 | 1.43 | 1.22 |
| Au1–Au3 | 2.998 | 1 | 0.224 | 1.50 | 1.50 |
| Au1–Au2 | 3.080 | 1 | 0.193 | 1.54 | 1.54 |
| Au2–Au3 | 3.082 | 1 | 0.192 | 1.54 | 1.54 |
| Ag2–F16 | 2.331 | 1 | 0.301 | 1.24 | 1.10 |
| Ag4–F4 | 2.369 | 1 | 0.276 | 1.26 | 1.11 |
| Ag1–F31 | 2.383 | 1 | 0.267 | 1.26 | 1.12 |
| Ag5–F19 | 2.390 | 1 | 0.263 | 1.27 | 1.12 |
| Ag2–F31 | 2.405 | 1 | 0.256 | 1.27 | 1.13 |
| Ag4–F19 | 2.410 | 1 | 0.253 | 1.28 | 1.13 |
| Ag1–F4 | 2.414 | 1 | 0.252 | 1.28 | 1.13 |
| Ag2–F7 | 2.465 | 1 | 0.226 | 1.31 | 1.16 |
| Ag5–F16 | 2.467 | 1 | 0.226 | 1.31 | 1.16 |
| Ag5–F7 | 2.490 | 1 | 0.212 | 1.32 | 1.17 |
| Ag4–F7 | 2.505 | 1 | 0.206 | 1.33 | 1.18 |
| Ag1–F7 | 2.511 | 1 | 0.202 | 1.33 | 1.18 |
| Ag6–F3 | 2.513 | 1 | 0.198 | 1.33 | 1.18 |
| Ag6–F20 | 2.524 | 1 | 0.193 | 1.34 | 1.19 |
| Ag3–F20 | 2.535 | 1 | 0.189 | 1.34 | 1.19 |
| Ag3–F3 | 2.547 | 1 | 0.183 | 1.35 | 1.20 |
| Ag6–F14 | 2.569 | 1 | 0.177 | 1.36 | 1.21 |
| Ag3–F14 | 2.571 | 1 | 0.176 | 1.36 | 1.21 |
| Ag6–F9 | 2.572 | 1 | 0.176 | 1.36 | 1.21 |
| Ag3–F9 | 2.573 | 1 | 0.175 | 1.36 | 1.21 |
| Ag5–F28 | 2.574 | 1 | 0.180 | 1.36 | 1.21 |
| Ag1–F28 | 2.588 | 1 | 0.174 | 1.37 | 1.22 |
| Ag4–F16 | 2.627 | 1 | 0.159 | 1.39 | 1.23 |
| Ag1–F1 | 2.639 | 1 | 0.151 | 1.40 | 1.24 |
| Ag5–F24 | 2.657 | 1 | 0.144 | 1.41 | 1.25 |
| Ag4–F34 | 2.674 | 1 | 0.141 | 1.42 | 1.26 |
| Ag1–F25 | 2.711 | 1 | 0.131 | 1.44 | 1.27 |
| Ag5–F13 | 2.736 | 1 | 0.125 | 1.45 | 1.29 |
| Tl1–Ag2 | 3.007 | 1 | 0.167 | 1.56 | 1.44 |
| Tl2–Ag4 | 3.038 | 1 | 0.153 | 1.58 | 1.46 |
| Tl2–Ag1 | 3.122 | 1 | 0.127 | 1.62 | 1.50 |
| Tl1–Ag5 | 3.174 | 1 | 0.116 | 1.65 | 1.52 |
| Tl1–Ag1 | 3.390 | 1 | 0.074 | 1.76 | 1.63 |
| Tl2–Ag5 | 3.515 | 1 | 0.061 | 1.83 | 1.69 |
| Ag3–Ag6 | 2.901 | 1 | 0.159 | 1.45 | 1.45 |
| Ag1–Ag4 | 3.010 | 1 | 0.124 | 1.50 | 1.50 |
| Ag2–Ag5 | 3.062 | 1 | 0.114 | 1.53 | 1.53 |
| Ag4–Ag5 | 3.227 | 1 | 0.082 | 1.61 | 1.61 |
| Ag2–Ag4 | 3.292 | 1 | 0.072 | 1.65 | 1.65 |
| K–F27 | 2.619 | 1 | 0.123 | 1.36 | 1.26 |
| K–F21 | 2.627 | 1 | 0.121 | 1.37 | 1.26 |
| K–F8 | 2.629 | 1 | 0.120 | 1.37 | 1.26 |
| K–F15 | 2.631 | 1 | 0.119 | 1.37 | 1.26 |
| K–F32 | 2.635 | 1 | 0.118 | 1.37 | 1.26 |
| K–F26 | 2.635 | 1 | 0.119 | 1.37 | 1.26 |
| K–F33 | 2.637 | 1 | 0.118 | 1.37 | 1.27 |
| K–F2 | 2.639 | 1 | 0.118 | 1.37 | 1.27 |
| K–F23 | 3.298 | 1 | 0.029 | 1.68 | 1.62 |
| K–F36 | 3.363 | 1 | 0.026 | 1.72 | 1.65 |
| Tl1–Tl2 | 3.540 | 1 | 0.070 | 1.77 | 1.77 |
| K–Ag3 | 3.122 | 1 | 0.070 | 1.50 | 1.62 |
| K–Ag6 | 3.137 | 1 | 0.068 | 1.51 | 1.63 |
| Zn7–Ag5 | 3.334 | 1 | 0.063 | 1.60 | 1.73 |
| Zn12–Ag2 | 3.413 | 1 | 0.056 | 1.67 | 1.74 |

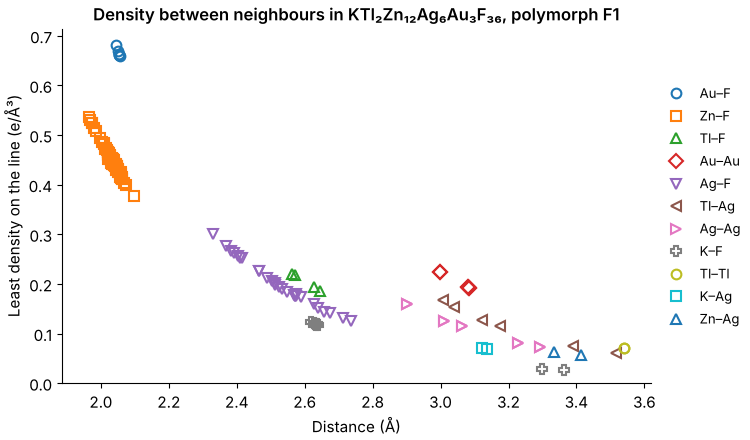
The least electron density on the straight line between each pair of neighbours, against their distance.

This is the density in e/Å³ along the densest contact of each pair of elements, against the share of the way from the first atom to the second.

| Share | Au–F, 2.04 Å | Zn–F, 1.96 Å | Tl–F, 2.56 Å | Au–Au, 3.00 Å | Ag–F, 2.33 Å | Tl–Ag, 3.01 Å | Ag–Ag, 2.90 Å | K–F, 2.62 Å | Tl–Tl, 3.54 Å | K–Ag, 3.12 Å | Zn–Ag, 3.33 Å |
| --- | --- | --- | --- | --- | --- | --- | --- | --- | --- | --- | --- |
| 0.15 | 74.3 | 43.3 | 28.7 | 16.8 | 20.8 | 18.1 | 14.7 | 5.1 | 11.3 | 4.12 | 7.82 |
| 0.20 | 23 | 20.4 | 12.6 | 7.01 | 13.3 | 7.32 | 7.15 | 3.6 | 3.78 | 2.6 | 1.92 |
| 0.25 | 11.7 | 8.55 | 5.78 | 2.99 | 7.16 | 2.89 | 2.92 | 2.3 | 1.36 | 1.31 | 0.603 |
| 0.30 | 6.17 | 3.62 | 2.62 | 1.35 | 3.43 | 1.24 | 1.22 | 1.27 | 0.562 | 0.603 | 0.25 |
| 0.35 | 3.2 | 1.67 | 1.26 | 0.67 | 1.63 | 0.605 | 0.557 | 0.66 | 0.263 | 0.271 | 0.13 |
| 0.40 | 1.7 | 0.889 | 0.655 | 0.378 | 0.814 | 0.335 | 0.291 | 0.338 | 0.137 | 0.13 | 0.0846 |
| 0.45 | 1.01 | 0.598 | 0.375 | 0.258 | 0.454 | 0.214 | 0.187 | 0.185 | 0.085 | 0.0783 | 0.0661 |
| 0.50 | 0.727 | 0.538 | 0.251 | 0.224 | 0.318 | 0.169 | 0.159 | 0.128 | 0.0703 | 0.0714 | 0.0634 |
| 0.55 | 0.69 | 0.626 | 0.221 | 0.258 | 0.31 | 0.18 | 0.188 | 0.134 | 0.0855 | 0.099 | 0.0792 |
| 0.60 | 0.847 | 0.879 | 0.273 | 0.379 | 0.409 | 0.258 | 0.291 | 0.203 | 0.138 | 0.175 | 0.129 |
| 0.65 | 1.24 | 1.37 | 0.435 | 0.67 | 0.658 | 0.472 | 0.557 | 0.365 | 0.265 | 0.357 | 0.253 |
| 0.70 | 1.97 | 2.24 | 0.809 | 1.35 | 1.19 | 1.03 | 1.22 | 0.722 | 0.563 | 0.824 | 0.586 |
| 0.75 | 3.28 | 3.72 | 1.62 | 2.98 | 2.22 | 2.49 | 2.92 | 1.5 | 1.36 | 2.08 | 1.52 |
| 0.80 | 5.48 | 6.14 | 3.3 | 7.01 | 4.19 | 6.3 | 7.14 | 3.14 | 3.78 | 5.49 | 4.26 |
| 0.85 | 8.72 | 9.56 | 6.56 | 16.8 | 7.6 | 13.8 | 14.7 | 6.4 | 11.2 | 12.8 | 11.2 |

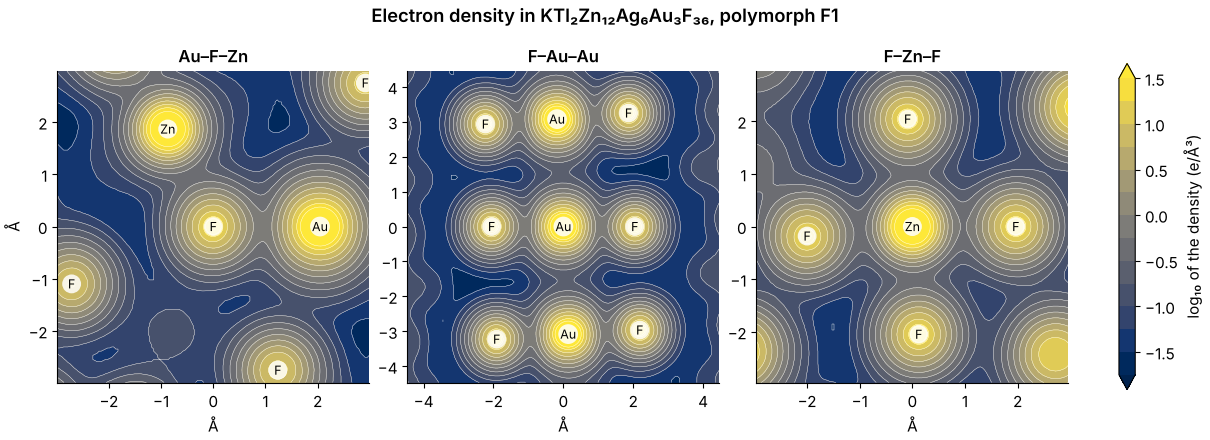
The density of all electrons in planes through Au–F–Zn, F–Au–Au and F–Zn–F, with contours a quarter of a decade apart. Atoms within 0.35 Å of a plane are labelled.

The electron localisation function, ELF, is near 1 where electrons pair, 0.5 in a uniform gas, and near 0 between closed shells. It was found from the smooth valence orbitals on a grid of 48×56×80 points, so it is only qualitative near a nucleus, and means nothing inside the cores. These are its values along the same lines.

| Share | Au–F | Zn–F | Tl–F | Au–Au | Ag–F | Tl–Ag | Ag–Ag | K–F | Tl–Tl | K–Ag | Zn–Ag |
| --- | --- | --- | --- | --- | --- | --- | --- | --- | --- | --- | --- |
| 0.25 | 0.60 | 0.03 | 0.15 | 0.53 | 0.62 | 0.23 | 0.53 | 0.87 | 0.36 | 0.86 | 0.15 |
| 0.30 | 0.53 | 0.08 | 0.24 | 0.44 | 0.55 | 0.37 | 0.40 | 0.86 | 0.42 | 0.78 | 0.10 |
| 0.35 | 0.42 | 0.13 | 0.35 | 0.36 | 0.42 | 0.41 | 0.27 | 0.77 | 0.36 | 0.52 | 0.06 |
| 0.40 | 0.28 | 0.14 | 0.36 | 0.28 | 0.26 | 0.34 | 0.16 | 0.49 | 0.23 | 0.14 | 0.04 |
| 0.45 | 0.17 | 0.12 | 0.24 | 0.20 | 0.12 | 0.22 | 0.09 | 0.13 | 0.09 | 0.03 | 0.03 |
| 0.50 | 0.12 | 0.15 | 0.11 | 0.16 | 0.07 | 0.12 | 0.07 | 0.03 | 0.05 | 0.02 | 0.03 |
| 0.55 | 0.19 | 0.30 | 0.07 | 0.20 | 0.09 | 0.10 | 0.10 | 0.04 | 0.10 | 0.06 | 0.04 |
| 0.60 | 0.42 | 0.56 | 0.16 | 0.28 | 0.27 | 0.15 | 0.17 | 0.22 | 0.24 | 0.13 | 0.09 |
| 0.65 | 0.69 | 0.77 | 0.43 | 0.36 | 0.57 | 0.24 | 0.27 | 0.55 | 0.36 | 0.23 | 0.18 |
| 0.70 | 0.80 | 0.83 | 0.71 | 0.44 | 0.77 | 0.37 | 0.40 | 0.77 | 0.42 | 0.35 | 0.30 |
| 0.75 | 0.80 | 0.82 | 0.82 | 0.53 | 0.83 | 0.51 | 0.53 | 0.84 | 0.36 | 0.49 | 0.46 |

| Pair | Mean ELF where the density is least |
| --- | --- |
| Au–F | 0.14 |
| Zn–F | 0.11 |
| Tl–F | 0.07 |
| Au–Au | 0.15 |
| Ag–F | 0.05 |
| Tl–Ag | 0.07 |
| Ag–Ag | 0.05 |
| K–F | 0.02 |
| Tl–Tl | 0.05 |
| K–Ag | 0.02 |
| Zn–Ag | 0.03 |

Its maxima above 0.6 that lie over 0.45 Å from every nucleus mark bonding pairs, lone pairs, or the closed outer shell of an anion or a cation. One this close to a heavy atom can lie inside its core. In a void with almost no density the function is unreliable. Those over 0.5 Å beyond the nearest atom's covalent radius aren't listed. This is the highest beside each site.

| Nearest site | ELF | Fractional position | Distance (Å) | Next nearest | Its distance (Å) |
| --- | --- | --- | --- | --- | --- |
| K | 0.88 | 0.458 0.893 0.950 | 0.67 | F32 | 2.22 |
| F27 | 0.86 | 0.792 0.000 0.088 | 0.54 | K | 2.16 |
| F15 | 0.86 | 0.542 0.750 0.088 | 0.53 | Zn6 | 2.16 |
| F8 | 0.86 | 0.479 0.089 0.925 | 0.56 | K | 2.07 |
| F32 | 0.86 | 0.208 0.839 0.912 | 0.56 | Zn9 | 2.14 |
| F3 | 0.86 | 0.125 0.321 0.100 | 0.53 | Zn2 | 2.06 |
| F20 | 0.85 | 0.875 0.518 0.900 | 0.53 | Zn5 | 2.08 |
| F9 | 0.85 | 0.125 0.286 0.875 | 0.55 | Zn3 | 2.18 |
| F18 | 0.85 | 0.875 0.821 0.188 | 0.56 | Zn6 | 2.15 |
| F22 | 0.85 | 0.000 0.607 0.375 | 0.57 | Zn4 | 2.23 |
| F25 | 0.85 | 0.667 0.893 0.625 | 0.58 | Zn3 | 2.22 |
| F12 | 0.85 | 0.688 0.161 0.688 | 0.57 | Zn5 | 2.12 |
| F14 | 0.85 | 0.875 0.554 0.125 | 0.58 | Zn8 | 2.16 |
| F5 | 0.85 | 0.125 0.018 0.812 | 0.58 | Zn1 | 2.16 |
| F33 | 0.85 | 0.792 0.964 0.888 | 0.56 | Zn11 | 2.30 |
| F10 | 0.85 | 0.667 0.268 0.375 | 0.55 | Zn12 | 2.24 |
| F29 | 0.85 | 0.771 0.661 0.800 | 0.54 | Zn11 | 2.12 |
| F21 | 0.85 | 0.458 0.643 0.888 | 0.53 | Zn11 | 2.23 |
| F26 | 0.85 | 0.208 0.857 0.112 | 0.53 | Zn8 | 2.24 |
| F13 | 0.85 | 0.417 0.500 0.625 | 0.56 | Zn7 | 2.20 |
| F11 | 0.85 | 0.312 0.679 0.312 | 0.53 | Zn8 | 2.16 |
| F34 | 0.85 | 0.333 0.946 0.375 | 0.56 | Zn12 | 2.22 |
| F2 | 0.85 | 0.625 0.161 0.125 | 0.55 | Zn12 | 2.24 |
| F1 | 0.85 | 0.000 0.232 0.638 | 0.54 | Zn3 | 2.12 |
| F35 | 0.85 | 0.979 0.339 0.312 | 0.60 | Zn2 | 2.12 |
| F24 | 0.85 | 0.021 0.500 0.688 | 0.55 | Ag5 | 2.12 |
| F17 | 0.85 | 0.479 0.375 0.800 | 0.53 | Zn5 | 2.02 |
| F31 | 0.85 | 0.625 0.786 0.425 | 0.52 | Zn6 | 2.17 |
| F19 | 0.85 | 0.354 0.500 0.425 | 0.55 | Zn2 | 2.14 |
| F6 | 0.85 | 0.542 0.482 0.200 | 0.59 | Zn4 | 2.12 |
| F16 | 0.85 | 0.708 0.393 0.562 | 0.54 | Tl2 | 2.13 |
| F30 | 0.85 | 0.188 0.143 0.200 | 0.51 | Zn10 | 1.99 |
| F23 | 0.85 | 0.625 0.000 0.300 | 0.52 | Zn12 | 2.05 |
| F36 | 0.85 | 0.375 0.821 0.700 | 0.53 | Zn11 | 1.95 |
| F4 | 0.84 | 0.354 0.000 0.575 | 0.54 | Tl1 | 2.10 |
| F7 | 0.84 | 0.958 0.089 0.438 | 0.55 | Ag1 | 1.99 |
| F28 | 0.84 | 0.958 0.643 0.575 | 0.57 | Tl2 | 2.13 |
| Au3 | 0.65 | 0.312 0.196 0.975 | 0.52 | F8 | 1.74 |
| Au2 | 0.65 | 0.979 0.857 0.988 | 0.50 | F32 | 1.76 |
| Au1 | 0.65 | 0.646 0.518 0.975 | 0.53 | F20 | 1.73 |
| Ag5 | 0.63 | 0.021 0.357 0.512 | 0.52 | F7 | 2.01 |
| Ag1 | 0.63 | 0.000 0.982 0.500 | 0.52 | F7 | 2.02 |
| Ag2 | 0.63 | 0.729 0.089 0.475 | 0.53 | F7 | 1.95 |
| Ag4 | 0.63 | 0.333 0.214 0.525 | 0.53 | F4 | 1.86 |
| Ag6 | 0.63 | 0.167 0.536 0.025 | 0.54 | F3 | 1.97 |
| Ag3 | 0.63 | 0.771 0.232 0.975 | 0.54 | F8 | 2.05 |

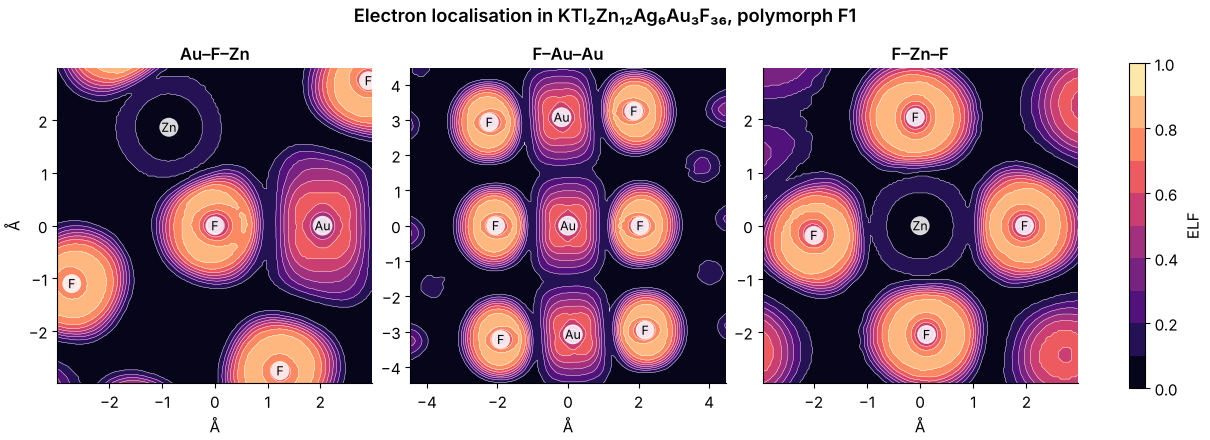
The electron localisation function of the valence electrons in planes through Au–F–Zn, F–Au–Au and F–Zn–F. Atoms within 0.35 Å of a plane are labelled, and values inside their cores mean nothing. Any specks or ragged edges where the density is low are numerical noise.

VASP averages an electron's electrostatic energy in the smooth density over a small sphere round each nucleus. Between atoms of one element, a lower energy tends to bind the core electrons more tightly. It isn't a core level, which also feels exchange and correlation, and the true shape of the atom's own shells inside its sphere. So calculated core levels can split by more or less. These are VASP's values in eV, with the atoms in order of atomic number.

```
 average (electrostatic) potential at core
       1-118.9789       2-118.9485       3-119.7425       4-118.9071       5-119.4949
       6-119.5636       7-118.7982       8-119.5884       9-119.1034      10-119.0188
      11-119.4881      12-119.3904      13-119.0191      14-119.0686      15-119.6544
      16-119.0233      17-119.5184      18-119.4805      19-118.8510      20-119.6976
      21-118.9805      22-119.0107      23-119.4624      24-119.5168      25-118.9717
      26-119.0449      27-119.5470      28-118.8587      29-119.5147      30-119.4899
      31-118.8507      32-119.7225      33-118.9266      34-119.0355      35-119.3717
      36-119.4489      37 -81.7196      38 -69.4247      39 -69.4497      40 -69.3063
      41 -69.3848      42 -69.4634      43 -69.4677      44 -69.3496      45 -69.3785
      46 -69.4646      47 -69.3994      48 -69.4576      49 -69.3933      50 -94.5368
      51 -94.8020      52 -94.5354      53 -94.5967      54 -94.7086      55 -94.5342
      56 -95.2490      57 -95.2459      58 -95.2466      59 -54.9160      60 -54.6862
```

| Site | Energy at the core (eV) | Below the element's mean (eV) | Madelung potential of the Bader charges (V) | Of the nominal charges (V) |
| --- | --- | --- | --- | --- |
| K | -81.720 | 0.00 | -8.82 | -10.85 |
| Tl1 | -54.916 | +0.11 | -7.57 | -9.45 |
| Tl2 | -54.686 | -0.11 | -7.93 | -9.79 |
| Zn1 | -69.425 | +0.01 | -16.22 | -21.52 |
| Zn2 | -69.450 | +0.04 | -16.20 | -21.57 |
| Zn3 | -69.306 | -0.11 | -16.07 | -21.07 |
| Zn4 | -69.385 | -0.03 | -15.96 | -21.02 |
| Zn5 | -69.463 | +0.05 | -16.28 | -21.62 |
| Zn6 | -69.468 | +0.06 | -16.08 | -21.38 |
| Zn7 | -69.350 | -0.06 | -15.99 | -20.97 |
| Zn8 | -69.379 | -0.03 | -15.92 | -20.94 |
| Zn9 | -69.465 | +0.05 | -16.20 | -21.50 |
| Zn10 | -69.399 | -0.01 | -16.36 | -21.67 |
| Zn11 | -69.458 | +0.05 | -15.80 | -20.85 |
| Zn12 | -69.393 | -0.02 | -15.90 | -20.88 |
| Ag1 | -94.537 | -0.08 | -8.09 | -10.89 |
| Ag2 | -94.802 | +0.18 | -7.70 | -10.48 |
| Ag3 | -94.535 | -0.08 | -8.58 | -11.19 |
| Ag4 | -94.597 | -0.02 | -7.94 | -10.69 |
| Ag5 | -94.709 | +0.09 | -7.90 | -10.73 |
| Ag6 | -94.534 | -0.08 | -8.60 | -11.20 |
| Au1 | -95.249 | 0.00 | -6.52 | -9.72 |
| Au2 | -95.246 | 0.00 | -6.57 | -9.82 |
| Au3 | -95.247 | 0.00 | -6.56 | -9.77 |
| F1 | -118.979 | -0.27 | +8.69 | +11.48 |
| F2 | -118.948 | -0.30 | +8.86 | +11.79 |
| F3 | -119.743 | +0.49 | +6.88 | +10.25 |
| F4 | -118.907 | -0.35 | +8.03 | +10.33 |
| F5 | -119.495 | +0.24 | +9.87 | +13.30 |
| F6 | -119.564 | +0.31 | +10.06 | +13.35 |
| F7 | -118.798 | -0.45 | +7.62 | +10.02 |
| F8 | -119.588 | +0.34 | +6.92 | +10.23 |
| F9 | -119.103 | -0.15 | +8.83 | +11.91 |
| F10 | -119.019 | -0.23 | +8.97 | +11.62 |
| F11 | -119.488 | +0.24 | +9.69 | +12.47 |
| F12 | -119.390 | +0.14 | +9.40 | +12.33 |
| F13 | -119.019 | -0.23 | +9.11 | +11.69 |
| F14 | -119.069 | -0.18 | +8.82 | +11.85 |
| F15 | -119.654 | +0.40 | +7.04 | +10.37 |
| F16 | -119.023 | -0.23 | +8.02 | +10.30 |
| F17 | -119.518 | +0.27 | +9.84 | +13.29 |
| F18 | -119.481 | +0.23 | +9.82 | +13.27 |
| F19 | -118.851 | -0.40 | +8.30 | +10.41 |
| F20 | -119.698 | +0.45 | +6.81 | +10.18 |
| F21 | -118.981 | -0.27 | +8.90 | +11.84 |
| F22 | -119.011 | -0.24 | +9.05 | +11.55 |
| F23 | -119.462 | +0.21 | +9.49 | +12.42 |
| F24 | -119.517 | +0.26 | +9.45 | +12.38 |
| F25 | -118.972 | -0.28 | +9.09 | +11.64 |
| F26 | -119.045 | -0.21 | +8.94 | +11.91 |
| F27 | -119.547 | +0.29 | +6.76 | +10.01 |
| F28 | -118.859 | -0.39 | +8.30 | +10.28 |
| F29 | -119.515 | +0.26 | +9.88 | +13.17 |
| F30 | -119.490 | +0.24 | +9.79 | +13.21 |
| F31 | -118.851 | -0.40 | +8.32 | +10.47 |
| F32 | -119.722 | +0.47 | +7.06 | +10.38 |
| F33 | -118.927 | -0.33 | +8.86 | +11.79 |
| F34 | -119.035 | -0.22 | +9.01 | +11.73 |
| F35 | -119.372 | +0.12 | +9.33 | +12.22 |
| F36 | -119.449 | +0.20 | +9.59 | +12.38 |

The Madelung potentials are Ewald sums over point charges at the other nuclei. A higher one binds electrons more tightly, but it leaves out the atom's own charge and the shapes of its neighbours, so it need not follow small shifts. Their energy, E = ½ Σ qV, is -4.98 eV per atom with the Bader charges and -8.77 with the nominal ones.

## Thermal expansion and heat capacity of polymorph F1

The phonons here are calculated in the learned interatomic potential that was used for the structure search.

A harmonic crystal doesn't expand. A real one does because its frequencies change with strain, so that straining it can lower the phonons' free energy at the cost of some elastic energy. Two routes are taken. The first expands to first order about the static structure, which gives every direction. The second finds the least of the free energy over several volumes, which also gives the bulk modulus against temperature, but it keeps the static shape of the cell at each volume. Neither includes the change of frequency that the phonons' own amplitudes bring.

Polymorph F1's values are those of ordering F1-65 (P1, 60 atoms) alone. It stands for 100% of the weight at 300 K, which is its own and that of any other orderings that weren't calculated and are assigned to it. It is periodic, so disorder among the sites isn't included.

### Polymorph F1

The ordering (P1, 60 atoms) was taken from DFT and relaxed again in the learned potential, since phonons need a structure at rest in the forces that are used. Its volume went from 12.919 to 12.957 Å³ per atom, a change of 0.3%, and the furthest that an atom moved within the cell was 0.064 Å. The conventional cell is then a = 7.434, b = 9.097 and c = 12.919 Å, with α = 102.3°, β = 91.7° and γ = 113.3°.

The force constants come from moving each of the 60 atoms of the primitive cell by ±0.02 Å along three axes, in a supercell of 3120 atoms whose shortest repeat is 36.4 Å. On a mesh of 8×8×4 wave vectors, which avoids Γ, the frequencies reach 16.15 THz and average 6.62 THz. The lowest is 0.16 THz, so none is imaginary.

The mesh's modes are spread as follows, per atom of the crystal. Each mode is divided among the elements by their shares of its kinetic energy.

| Frequency (THz) | All | Tl | K | Au | Ag | Zn | F |
| --- | --- | --- | --- | --- | --- | --- | --- |
| 0.00 to 0.54 | 0.0047 | 0.0007 | 0.0000 | 0.0007 | 0.0015 | 0.0009 | 0.0008 |
| 0.54 to 1.08 | 0.0813 | 0.0198 | 0.0003 | 0.0085 | 0.0403 | 0.0060 | 0.0063 |
| 1.08 to 1.62 | 0.1529 | 0.0354 | 0.0006 | 0.0313 | 0.0598 | 0.0118 | 0.0139 |
| 1.62 to 2.15 | 0.2109 | 0.0231 | 0.0015 | 0.0588 | 0.0856 | 0.0188 | 0.0231 |
| 2.15 to 2.69 | 0.1400 | 0.0103 | 0.0023 | 0.0258 | 0.0472 | 0.0293 | 0.0251 |
| 2.69 to 3.23 | 0.1223 | 0.0036 | 0.0029 | 0.0056 | 0.0235 | 0.0483 | 0.0384 |
| 3.23 to 3.77 | 0.1591 | 0.0027 | 0.0049 | 0.0044 | 0.0155 | 0.0703 | 0.0614 |
| 3.77 to 4.31 | 0.1428 | 0.0018 | 0.0045 | 0.0022 | 0.0076 | 0.0545 | 0.0720 |
| 4.31 to 4.85 | 0.1350 | 0.0009 | 0.0052 | 0.0012 | 0.0053 | 0.0426 | 0.0798 |
| 4.85 to 5.38 | 0.1572 | 0.0005 | 0.0074 | 0.0009 | 0.0043 | 0.0381 | 0.1060 |
| 5.38 to 5.92 | 0.1618 | 0.0003 | 0.0118 | 0.0013 | 0.0031 | 0.0346 | 0.1107 |
| 5.92 to 6.46 | 0.1148 | 0.0002 | 0.0040 | 0.0008 | 0.0019 | 0.0272 | 0.0808 |
| 6.46 to 7.00 | 0.1217 | 0.0002 | 0.0018 | 0.0003 | 0.0013 | 0.0326 | 0.0855 |
| 7.00 to 7.54 | 0.1395 | 0.0001 | 0.0011 | 0.0003 | 0.0009 | 0.0358 | 0.1013 |
| 7.54 to 8.08 | 0.1372 | 0.0001 | 0.0005 | 0.0002 | 0.0006 | 0.0251 | 0.1108 |
| 8.08 to 8.61 | 0.1113 | 0.0001 | 0.0003 | 0.0002 | 0.0004 | 0.0184 | 0.0918 |
| 8.61 to 9.15 | 0.0927 | 0.0001 | 0.0002 | 0.0002 | 0.0003 | 0.0139 | 0.0780 |
| 9.15 to 9.69 | 0.0816 | 0.0000 | 0.0001 | 0.0001 | 0.0002 | 0.0123 | 0.0689 |
| 9.69 to 10.23 | 0.1057 | 0.0000 | 0.0001 | 0.0002 | 0.0001 | 0.0162 | 0.0891 |
| 10.23 to 10.77 | 0.1121 | 0.0000 | 0.0001 | 0.0003 | 0.0001 | 0.0169 | 0.0947 |
| 10.77 to 11.31 | 0.0656 | 0.0000 | 0.0000 | 0.0002 | 0.0001 | 0.0095 | 0.0559 |
| 11.31 to 11.84 | 0.0802 | 0.0000 | 0.0000 | 0.0001 | 0.0001 | 0.0119 | 0.0681 |
| 11.84 to 12.38 | 0.0727 | 0.0000 | 0.0000 | 0.0001 | 0.0001 | 0.0093 | 0.0631 |
| 12.38 to 12.92 | 0.0572 | 0.0000 | 0.0000 | 0.0004 | 0.0001 | 0.0045 | 0.0521 |
| 12.92 to 13.46 | 0.0491 | 0.0000 | 0.0000 | 0.0002 | 0.0001 | 0.0036 | 0.0452 |
| 13.46 to 14.00 | 0.0681 | 0.0000 | 0.0000 | 0.0002 | 0.0001 | 0.0039 | 0.0639 |
| 14.00 to 14.54 | 0.0448 | 0.0000 | 0.0000 | 0.0003 | 0.0000 | 0.0021 | 0.0424 |
| 14.54 to 15.08 | 0.0342 | 0.0000 | 0.0000 | 0.0009 | 0.0000 | 0.0008 | 0.0325 |
| 15.08 to 15.61 | 0.0264 | 0.0000 | 0.0000 | 0.0026 | 0.0000 | 0.0002 | 0.0235 |
| 15.61 to 16.15 | 0.0169 | 0.0000 | 0.0000 | 0.0016 | 0.0000 | 0.0003 | 0.0150 |

#### Heat capacity and entropy

With x = hν/kT, a mode adds k·x²eˣ/(eˣ − 1)² to the heat capacity, k[x/(eˣ − 1) − ln(1 − e⁻ˣ)] to the entropy, and hν/2 + kT ln(1 − e⁻ˣ) to the free energy. These are averaged over the mesh, and given per atom. The mean square frequency is 59.08 THz², which corresponds to a Debye temperature of (h/k)·√(5⟨ν²⟩/3) = 476 K.

| T (K) | Free energy (meV) | Energy (meV) | Entropy (k) | Cv (k) | Cv (J/(g K)) |
| --- | --- | --- | --- | --- | --- |
| 0 | 41.08 | 41.08 | 0.0000 | 0.0000 | 0.0000 |
| 30 | 40.92 | 41.45 | 0.2049 | 0.3930 | 0.0622 |
| 40 | 40.68 | 41.87 | 0.3439 | 0.5814 | 0.0919 |
| 50 | 40.32 | 42.45 | 0.4934 | 0.7645 | 0.1209 |
| 75 | 38.84 | 44.56 | 0.8853 | 1.1876 | 0.1878 |
| 100 | 36.51 | 47.52 | 1.2776 | 1.5453 | 0.2444 |
| 125 | 33.35 | 51.17 | 1.6546 | 1.8330 | 0.2899 |
| 150 | 29.40 | 55.37 | 2.0096 | 2.0579 | 0.3255 |
| 200 | 19.33 | 64.96 | 2.6476 | 2.3666 | 0.3743 |
| 250 | 6.71 | 75.59 | 3.1975 | 2.5539 | 0.4039 |
| 300 | −8.12 | 86.87 | 3.6744 | 2.6722 | 0.4226 |
| 350 | −24.87 | 98.56 | 4.0926 | 2.7504 | 0.4350 |
| 400 | −43.32 | 110.54 | 4.4636 | 2.8043 | 0.4435 |
| 450 | −63.28 | 122.71 | 4.7962 | 2.8427 | 0.4496 |
| 500 | −84.60 | 135.02 | 5.0972 | 2.8711 | 0.4540 |
| 600 | −130.86 | 159.94 | 5.6243 | 2.9090 | 0.4600 |
| 700 | −181.32 | 185.11 | 6.0747 | 2.9325 | 0.4638 |
| 800 | −235.39 | 210.45 | 6.4673 | 2.9480 | 0.4662 |
| 900 | −292.65 | 235.91 | 6.8152 | 2.9587 | 0.4679 |
| 1000 | −352.75 | 261.44 | 7.1274 | 2.9664 | 0.4691 |

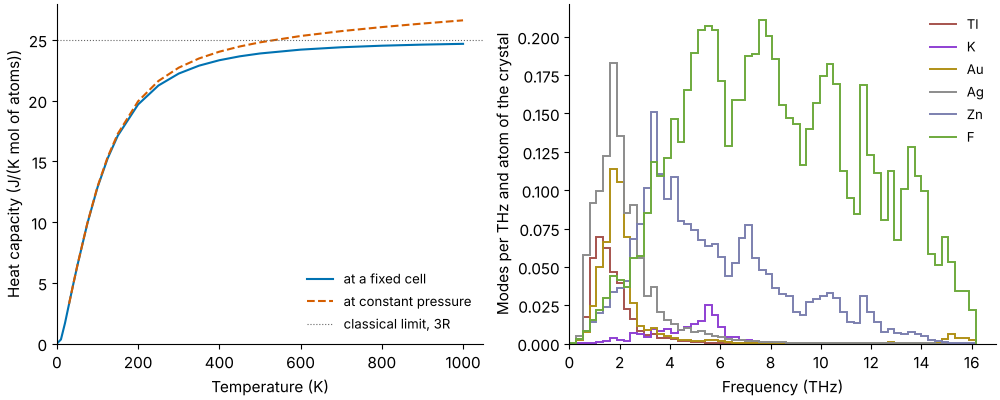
The lattice's heat capacity in F1 (left), and the density of the phonons from which it comes, divided among the elements by their shares of each mode's kinetic energy (right).

#### Stiffness

The cell was strained by ±0.6% in each of the six Voigt directions, with shears as engineering strains, and its atoms were relaxed each time. x, y and z are the Cartesian axes in which the conventional cell's unit vectors are a = (1.000, 0.003, 0.005), b = (−0.398, 0.917, 0.007), c = (−0.034, −0.255, 0.966). Stresses are in GPa, and positive in tension.

| Strain | xx | yy | zz | yz | xz | xy | Energy (meV/atom) | Largest shift (Å) |
| --- | --- | --- | --- | --- | --- | --- | --- | --- |
| +xx | 0.763 | 0.429 | 0.288 | −0.002 | 0.014 | −0.035 | 0.188 | 0.016 |
| −xx | −0.800 | −0.447 | −0.306 | 0.002 | −0.015 | 0.038 | 0.193 | 0.014 |
| +yy | 0.429 | 0.817 | 0.263 | 0.000 | 0.000 | 0.052 | 0.200 | 0.008 |
| −yy | −0.448 | −0.840 | −0.276 | 0.002 | 0.000 | −0.052 | 0.204 | 0.007 |
| +zz | 0.288 | 0.262 | 0.595 | 0.009 | −0.023 | −0.026 | 0.147 | 0.030 |
| −zz | −0.306 | −0.276 | −0.627 | −0.009 | 0.027 | 0.026 | 0.151 | 0.029 |
| +yz | −0.006 | −0.004 | 0.005 | 0.047 | −0.029 | 0.007 | 0.012 | 0.034 |
| −yz | −0.002 | −0.002 | −0.014 | −0.047 | 0.031 | −0.005 | 0.012 | 0.033 |
| +xz | 0.012 | −0.001 | −0.028 | −0.030 | 0.106 | 0.000 | 0.027 | 0.017 |
| −xz | −0.017 | −0.001 | 0.022 | 0.031 | −0.103 | 0.000 | 0.025 | 0.016 |
| +xy | −0.038 | 0.050 | −0.027 | 0.007 | 0.000 | 0.203 | 0.050 | 0.005 |
| −xy | 0.036 | −0.054 | 0.025 | −0.005 | 0.001 | −0.201 | 0.050 | 0.005 |

Each column of the stiffness is the difference between two such stresses over 0.012. So C₁₁ = (0.763 − (−0.800))/0.012 = 130.2 GPa. Making the matrix symmetric and giving it the relaxed structure's symmetry changes no entry by more than 0.1 GPa.

| C (GPa) | xx | yy | zz | yz | xz | xy |
| --- | --- | --- | --- | --- | --- | --- |
| xx | 130.2 | 73.1 | 49.5 | −0.3 | 2.4 | −6.1 |
| yy | 73.1 | 138.1 | 44.9 | −0.2 | 0.0 | 8.6 |
| zz | 49.5 | 44.9 | 101.8 | 1.5 | −4.2 | −4.3 |
| yz | −0.3 | −0.2 | 1.5 | 7.9 | −5.0 | 1.0 |
| xz | 2.4 | 0.0 | −4.2 | −5.0 | 17.4 | 0.0 |
| xy | −6.1 | 8.6 | −4.3 | 1.0 | 0.0 | 33.7 |

Its least eigenvalue is 5.7 GPa, so it resists every strain. Its inverse is the compliance S, and one over the sum of S's upper left nine entries is the static bulk modulus under even pressure, 74.7 GPa.

#### Grüneisen parameters

The force constants were calculated again in each of the twelve strained cells. A mode with eigenvector e and angular frequency ω then has γᵢ = −⟨e|∂D/∂εᵢ|e⟩/(2ω²) = −∂ln ω/∂εᵢ, where D is the dynamical matrix, and its volume parameter is the mean of γ along x, y and z. The optical modes at Γ are these. Modes within 0.005 THz share their mean. No separate long-range electric term is added to the phonons, so the splitting of longitudinal from transverse optical modes is missing at Γ and rough near it.

| Mode | THz | Mostly | γ xx | γ yy | γ zz | γ volume |
| --- | --- | --- | --- | --- | --- | --- |
| 4 | 0.64 | Zn 41% | 13.56 | 13.76 | 15.45 | 14.25 |
| 5 | 0.81 | Ag 72% | −3.75 | −1.37 | −2.68 | −2.60 |
| 6 | 0.93 | Ag 33% | 2.51 | 1.04 | 2.53 | 2.03 |
| 7 | 1.00 | Ag 85% | 0.96 | 2.64 | −2.40 | 0.40 |
| 8 | 1.03 | Tl 45% | 1.54 | 1.89 | 2.93 | 2.12 |
| 9 | 1.06 | Ag 51% | 4.32 | 3.26 | 2.57 | 3.38 |
| 10 | 1.17 | Ag 50% | 1.26 | 2.54 | 1.61 | 1.80 |
| 11 | 1.30 | Zn 29% | 2.64 | 1.95 | 2.64 | 2.41 |
| 12 | 1.34 | Ag 45% | 1.85 | 1.73 | 3.24 | 2.27 |
| 13 | 1.42 | Tl 46% | 0.68 | 0.99 | 0.56 | 0.74 |
| 14 | 1.50 | Ag 42% | 2.67 | 2.08 | 3.18 | 2.65 |
| 15 | 1.57 | Ag 80% | 1.26 | 3.05 | 6.16 | 3.49 |
| 16 | 1.62 | Ag 30% | 1.00 | 1.17 | 2.40 | 1.53 |
| 17 | 1.64 | Ag 33% | 0.75 | 1.90 | 2.77 | 1.81 |
| 18 | 1.68 | Au 52% | 1.84 | 4.79 | 0.99 | 2.54 |
| 19 | 1.69 | Ag 46% | 2.06 | 2.99 | 1.64 | 2.23 |
| 20 | 1.73 | Ag 35% | 0.85 | 1.69 | 0.94 | 1.16 |
| 21 | 1.75 | Au 44% | 0.93 | 2.29 | 0.44 | 1.22 |
| 22 | 1.85 | Tl 33% | 1.25 | 1.14 | 1.58 | 1.32 |
| 23 | 1.87 | Au 56% | 3.01 | 3.24 | 2.98 | 3.08 |
| 24 | 1.91 | Ag 45% | 3.82 | 3.43 | 5.02 | 4.09 |
| 25 | 1.96 | Au 45% | 2.16 | 1.85 | 2.55 | 2.19 |
| 26 | 1.99 | Au 47% | 1.10 | 1.42 | 1.29 | 1.27 |
| 27 | 2.04 | Ag 53% | 1.32 | 2.09 | 1.48 | 1.63 |
| 28 | 2.13 | Ag 36% | 1.73 | 2.45 | 1.35 | 1.84 |
| 29 | 2.17 | Au 60% | 2.41 | 4.13 | 1.34 | 2.63 |
| 30 | 2.19 | Ag 62% | 2.09 | 2.09 | 2.94 | 2.37 |
| 31 | 2.29 | Au 37% | 1.63 | 1.38 | 2.25 | 1.75 |
| 32 | 2.41 | Ag 53% | 3.07 | 2.38 | 2.49 | 2.65 |
| 33 | 2.46 | Ag 35% | 3.39 | 2.09 | 3.78 | 3.09 |
| 34 | 2.55 | Ag 52% | 1.92 | 1.86 | 2.18 | 1.99 |
| 35 | 2.59 | Ag 52% | 1.17 | 2.20 | 1.63 | 1.67 |
| 36 | 2.68 | Ag 32% | 1.14 | 1.42 | 1.78 | 1.45 |
| 37 | 2.75 | Ag 24% | 1.55 | 1.16 | 1.67 | 1.46 |
| 38 | 2.91 | Zn 53% | 0.49 | 0.33 | 0.68 | 0.50 |
| 39 | 2.96 | Zn 31% | 1.04 | 1.27 | 1.95 | 1.42 |
| 40 | 2.99 | Ag 36% | 0.91 | 1.11 | 1.04 | 1.02 |
| 41 | 3.09 | Zn 60% | 0.84 | 0.72 | 0.73 | 0.76 |
| 42 | 3.15 | Zn 51% | 0.69 | 0.51 | 0.73 | 0.65 |
| 43 | 3.28 | Zn 52% | 0.95 | 0.95 | 2.00 | 1.30 |
| 44 | 3.31 | Zn 61% | 0.82 | 1.02 | 0.82 | 0.89 |
| 45 | 3.32 | Zn 56% | 0.86 | 0.90 | 0.59 | 0.78 |
| 46 | 3.36 | Zn 53% | 0.86 | 1.34 | 0.90 | 1.03 |
| 47 | 3.39 | Zn 63% | 0.81 | 0.59 | 0.53 | 0.65 |
| 48 | 3.42 | Zn 59% | 0.89 | 1.01 | 0.54 | 0.81 |
| 49 | 3.49 | Zn 53% | 0.54 | 0.94 | 1.55 | 1.01 |
| 50 | 3.57 | Zn 49% | 0.91 | 0.93 | 1.09 | 0.98 |
| 51 | 3.59 | Zn 50% | 0.61 | 1.09 | 0.81 | 0.84 |
| 52 | 3.67 | F 61% | 0.94 | 0.62 | 1.20 | 0.92 |
| 53 | 3.69 | F 53% | 1.08 | 1.01 | 0.81 | 0.97 |
| 54 | 3.77 | F 43% | 1.20 | 0.74 | 1.08 | 1.01 |
| 55 | 3.79 | F 60% | 0.77 | 0.25 | 0.77 | 0.60 |
| 56 | 3.90 | F 56% | 1.08 | 1.03 | 0.73 | 0.94 |
| 57 | 4.00 | F 71% | 1.12 | 0.55 | 0.67 | 0.78 |
| 58 | 4.01 | F 69% | 0.51 | 0.70 | 0.88 | 0.70 |
| 59 | 4.04 | F 51% | 0.91 | 0.72 | 0.69 | 0.77 |
| 60 | 4.08 | F 47% | 1.19 | 0.95 | 1.02 | 1.05 |
| 61 | 4.12 | F 56% | 1.01 | 0.33 | 0.87 | 0.73 |
| 62 | 4.19 | F 50% | 0.96 | 0.62 | 0.50 | 0.69 |
| 63 | 4.21 | F 57% | 0.53 | 0.92 | 1.14 | 0.86 |
| 64 | 4.33 | F 46% | 1.02 | 0.71 | 1.48 | 1.07 |
| 65 | 4.49 | F 64% | 1.33 | 0.54 | 1.45 | 1.11 |
| 66 | 4.62 | F 64% | 0.77 | 0.64 | 1.26 | 0.89 |
| 67 | 4.79 | F 71% | 0.57 | 0.77 | 1.09 | 0.81 |
| 68 | 4.80 | F 65% | 0.69 | 1.03 | 1.03 | 0.91 |
| 69 | 4.88 | F 61% | 1.10 | 1.23 | 1.55 | 1.30 |
| 70 | 5.03 | F 68% | 1.16 | 1.40 | 0.98 | 1.18 |
| 71 | 5.05 | F 76% | 0.63 | 1.03 | 1.04 | 0.90 |
| 72 | 5.07 | F 80% | 1.22 | 1.56 | 1.03 | 1.27 |
| 73 | 5.13 | F 64% | 1.17 | 0.89 | 1.35 | 1.14 |
| 74 | 5.19 | F 64% | 1.40 | 1.06 | 1.01 | 1.16 |
| 75 | 5.25 | F 76% | 0.82 | 1.12 | 0.78 | 0.91 |
| 76 | 5.27 | F 71% | 1.09 | 0.85 | 0.60 | 0.85 |
| 77 | 5.34 | F 66% | 0.66 | 1.05 | 0.70 | 0.80 |
| 78 | 5.42 | F 68% | 1.08 | 1.37 | 1.00 | 1.15 |
| 79 | 5.45 | F 78% | 1.35 | 0.91 | 0.81 | 1.02 |
| 80 | 5.50 | F 71% | 1.03 | 0.80 | 0.69 | 0.84 |
| 81 | 5.54 | F 75% | 0.81 | 0.51 | 0.69 | 0.67 |
| 82 | 5.66 | F 72% | 1.62 | 1.42 | 0.92 | 1.32 |
| 83 | 5.68 | F 70% | 1.50 | 1.29 | 1.25 | 1.35 |
| 84 | 5.73 | F 72% | 1.61 | 0.83 | 0.52 | 0.99 |
| 85 | 5.77 | F 69% | 1.56 | 0.94 | 0.49 | 1.00 |
| 86 | 5.89 | F 74% | 1.22 | 1.59 | 1.31 | 1.37 |
| 87 | 5.94 | F 80% | 1.66 | 1.20 | 0.91 | 1.26 |
| 88 | 6.00 | F 68% | 1.43 | 1.64 | 1.25 | 1.44 |
| 89 | 6.03 | F 80% | 1.47 | 1.39 | 0.95 | 1.27 |
| 90 | 6.11 | F 76% | 0.99 | 1.41 | 0.82 | 1.07 |
| 91 | 6.16 | F 80% | 1.09 | 1.10 | 1.03 | 1.08 |
| 92 | 6.26 | F 68% | 1.08 | 1.32 | 0.73 | 1.04 |
| 93 | 6.30 | F 72% | 1.18 | 2.68 | 1.27 | 1.71 |
| 94 | 6.34 | F 50% | 1.13 | 1.61 | 0.94 | 1.23 |
| 95 | 6.37 | F 68% | 0.97 | 2.10 | 1.05 | 1.37 |
| 96 | 6.44 | F 56% | 0.79 | 1.43 | 0.67 | 0.96 |
| 97 | 6.49 | F 49% | 0.70 | 1.50 | 1.18 | 1.13 |
| 98 | 6.50 | F 71% | 1.05 | 2.28 | 1.13 | 1.49 |
| 99 | 6.55 | F 57% | 0.94 | 1.71 | 1.28 | 1.31 |
| 100 | 6.58 | F 74% | 0.96 | 1.30 | 1.45 | 1.24 |
| 101 | 6.68 | F 62% | 1.27 | 1.48 | 1.02 | 1.26 |
| 102 | 6.91 | F 82% | 1.07 | 1.53 | 1.17 | 1.26 |
| 103 | 7.04 | F 60% | 2.46 | 1.19 | 0.97 | 1.54 |
| 104 | 7.09 | F 71% | 0.95 | 0.73 | 1.18 | 0.96 |
| 105 | 7.10 | F 73% | 1.76 | 1.39 | 0.96 | 1.37 |
| 106 | 7.27 | F 73% | 1.50 | 1.74 | 1.89 | 1.71 |
| 107 | 7.30 | F 77% | 1.65 | 1.62 | 1.93 | 1.74 |
| 108 | 7.36 | F 75% | 1.71 | 1.19 | 0.70 | 1.20 |
| 109 | 7.37 | F 64% | 1.28 | 1.48 | 0.69 | 1.15 |
| 110 | 7.48 | F 66% | 1.36 | 1.38 | 1.30 | 1.35 |
| 111 | 7.52 | F 72% | 1.18 | 1.34 | 0.57 | 1.03 |
| 112 | 7.57 | F 71% | 1.16 | 1.66 | 0.76 | 1.19 |
| 113 | 7.63 | F 83% | 1.88 | 1.74 | 0.68 | 1.43 |
| 114 | 7.66 | F 84% | 1.78 | 1.94 | 1.00 | 1.57 |
| 115 | 7.70 | F 72% | 1.90 | 1.79 | 0.80 | 1.50 |
| 116 | 7.71 | F 87% | 1.89 | 2.13 | 0.72 | 1.58 |
| 117 | 7.76 | F 62% | 1.73 | 1.70 | 0.63 | 1.35 |
| 118 | 7.81 | F 75% | 1.45 | 1.32 | 1.14 | 1.30 |
| 119 | 7.98 | F 87% | 1.80 | 1.46 | 1.37 | 1.54 |
| 120 | 8.04 | F 58% | 2.12 | 1.50 | 0.72 | 1.45 |
| 121 | 8.08 | F 91% | 2.02 | 1.79 | 1.90 | 1.91 |
| 122 | 8.17 | F 77% | 1.36 | 1.59 | 1.84 | 1.60 |
| 123 | 8.22 | F 87% | 1.45 | 1.60 | 0.89 | 1.31 |
| 124 | 8.28 | F 92% | 2.52 | 2.54 | 1.45 | 2.17 |
| 125 | 8.38 | F 87% | 1.44 | 2.01 | 1.06 | 1.50 |
| 126 | 8.56 | F 92% | 1.66 | 2.08 | 1.21 | 1.65 |
| 127 | 8.63 | F 94% | 2.28 | 2.63 | 0.86 | 1.93 |
| 128 | 8.68 | F 88% | 2.10 | 2.45 | 1.39 | 1.98 |
| 129 | 8.84 | F 81% | 1.33 | 1.96 | 1.62 | 1.64 |
| 130 | 8.98 | F 83% | 1.31 | 1.50 | 1.78 | 1.53 |
| 131 | 9.12 | F 81% | 1.05 | 1.93 | 1.38 | 1.46 |
| 132 | 9.16 | F 93% | 1.56 | 1.29 | 2.45 | 1.77 |
| 133 | 9.26 | F 83% | 1.23 | 1.41 | 1.02 | 1.22 |
| 134 | 9.29 | F 73% | 1.05 | 2.13 | 0.91 | 1.36 |
| 135 | 9.50 | F 71% | 0.61 | 2.46 | 0.99 | 1.35 |
| 136 | 9.59 | F 84% | 1.08 | 2.10 | 1.30 | 1.49 |
| 137 | 9.77 | F 83% | 0.64 | 2.36 | 0.95 | 1.31 |
| 138 | 9.78 | F 84% | 1.60 | 2.30 | 0.81 | 1.57 |
| 139 | 9.90 | F 85% | 1.57 | 2.10 | 0.81 | 1.49 |
| 140 | 9.92 | F 86% | 1.34 | 2.37 | 1.19 | 1.63 |
| 141 | 10.01 | F 85% | 1.64 | 2.12 | 0.53 | 1.43 |
| 142 | 10.08 | F 87% | 1.21 | 2.30 | 0.83 | 1.45 |
| 143 | 10.13 | F 85% | 1.35 | 1.94 | 1.21 | 1.50 |
| 144 | 10.20 | F 86% | 1.36 | 1.77 | 1.68 | 1.60 |
| 145 | 10.26 | F 82% | 1.85 | 2.01 | 0.56 | 1.47 |
| 146 | 10.32 | F 83% | 1.85 | 1.86 | 0.94 | 1.55 |
| 147 | 10.46 | F 82% | 1.28 | 1.76 | 0.88 | 1.30 |
| 148 | 10.49 | F 86% | 1.72 | 2.09 | 0.78 | 1.53 |
| 149 | 10.68 | F 80% | 1.45 | 1.24 | 2.43 | 1.71 |
| 150 | 10.80 | F 83% | 1.24 | 1.14 | 2.54 | 1.64 |
| 151 | 10.95 | F 82% | 1.27 | 0.73 | 2.30 | 1.44 |
| 152 | 11.36 | F 88% | 2.80 | 2.63 | 0.30 | 1.91 |
| 153 | 11.39 | F 87% | 2.89 | 2.61 | 0.26 | 1.92 |
| 154 | 11.55 | F 86% | 0.44 | 1.27 | 1.06 | 0.92 |
| 155 | 11.67 | F 85% | 0.69 | 1.22 | 1.03 | 0.98 |
| 156 | 11.78 | F 87% | 0.42 | 1.28 | 1.51 | 1.07 |
| 157 | 11.86 | F 86% | 0.94 | 1.16 | 0.97 | 1.03 |
| 158 | 11.93 | F 91% | 2.60 | 1.53 | 0.68 | 1.60 |
| 159 | 12.00 | F 91% | 2.29 | 1.36 | 0.82 | 1.49 |
| 160 | 12.08 | F 90% | 1.77 | 1.23 | 0.78 | 1.26 |
| 161 | 12.14 | F 89% | 1.53 | 1.17 | 1.02 | 1.24 |
| 162 | 12.21 | F 91% | 1.76 | 1.21 | 0.95 | 1.31 |
| 163 | 12.35 | F 93% | 1.41 | 0.73 | 1.01 | 1.05 |
| 164 | 12.44 | F 90% | 1.43 | 0.75 | 1.06 | 1.08 |
| 165 | 12.51 | F 93% | 1.55 | 0.73 | 0.81 | 1.03 |
| 166 | 12.90 | F 92% | 1.25 | 1.30 | 0.85 | 1.14 |
| 167 | 12.95 | F 92% | 1.24 | 1.35 | 0.81 | 1.13 |
| 168 | 13.29 | F 87% | 0.99 | 0.92 | 1.00 | 0.97 |
| 169 | 13.45 | F 92% | 1.12 | 1.25 | 0.36 | 0.91 |
| 170 | 13.55 | F 92% | 1.03 | 1.21 | 0.40 | 0.88 |
| 171 | 13.65 | F 94% | 1.91 | 1.34 | 0.40 | 1.21 |
| 172 | 13.73 | F 96% | 1.95 | 1.28 | 0.38 | 1.21 |
| 173 | 13.93 | F 96% | 1.85 | 1.02 | 0.46 | 1.11 |
| 174 | 14.03 | F 96% | 2.11 | 1.23 | 0.47 | 1.27 |
| 175 | 14.28 | F 89% | 1.05 | 0.65 | 0.84 | 0.85 |
| 176 | 14.43 | F 96% | 1.83 | 1.18 | 0.31 | 1.10 |
| 177 | 14.93 | F 99% | 1.58 | 0.98 | 0.34 | 0.97 |
| 178 | 15.16 | F 89% | 0.75 | 0.34 | 0.55 | 0.55 |
| 179 | 15.28 | F 89% | 0.73 | 0.25 | 0.45 | 0.48 |
| 180 | 15.67 | F 91% | 0.88 | 0.45 | 0.42 | 0.58 |

Over the whole mesh, with the branches numbered by frequency at each wave vector:

| Branch | Range (THz) | Mean γ | Its standard deviation | Heat capacity at 300 K (k) | Mostly |
| --- | --- | --- | --- | --- | --- |
| 1 | 0.16 to 0.73 | −1.58 | 4.43 | 0.999 | Ag 63% |
| 2 | 0.27 to 0.97 | 1.78 | 2.03 | 0.999 | Ag 42% |
| 3 | 0.52 to 1.03 | 1.36 | 1.51 | 0.998 | Ag 45% |
| 4 | 0.62 to 1.11 | 1.82 | 1.81 | 0.998 | Ag 48% |
| 5 | 0.79 to 1.18 | 1.98 | 1.01 | 0.998 | Ag 44% |
| 6 | 0.94 to 1.24 | 2.12 | 0.72 | 0.997 | Ag 39% |
| 7 | 0.99 to 1.28 | 2.12 | 0.73 | 0.997 | Ag 41% |
| 8 | 1.03 to 1.32 | 2.00 | 0.59 | 0.997 | Ag 40% |
| 9 | 1.07 to 1.38 | 1.98 | 0.56 | 0.996 | Ag 37% |
| 10 | 1.16 to 1.45 | 1.94 | 0.53 | 0.996 | Ag 35% |
| 11 | 1.25 to 1.50 | 1.90 | 0.54 | 0.996 | Ag 35% |
| 12 | 1.28 to 1.54 | 1.95 | 0.47 | 0.995 | Ag 37% |
| 13 | 1.41 to 1.59 | 2.19 | 0.44 | 0.995 | Ag 38% |
| 14 | 1.50 to 1.64 | 2.47 | 0.51 | 0.995 | Ag 48% |
| 15 | 1.56 to 1.66 | 2.65 | 0.59 | 0.994 | Ag 56% |
| 16 | 1.61 to 1.72 | 2.44 | 0.58 | 0.994 | Ag 48% |
| 17 | 1.64 to 1.76 | 2.34 | 0.66 | 0.994 | Ag 43% |
| 18 | 1.67 to 1.80 | 2.21 | 0.72 | 0.994 | Ag 42% |
| 19 | 1.69 to 1.83 | 2.07 | 0.73 | 0.993 | Ag 42% |
| 20 | 1.73 to 1.89 | 1.93 | 0.52 | 0.993 | Ag 40% |
| 21 | 1.77 to 1.92 | 1.98 | 0.58 | 0.993 | Ag 40% |
| 22 | 1.84 to 1.95 | 1.88 | 0.51 | 0.992 | Ag 38% |
| 23 | 1.86 to 2.00 | 1.90 | 0.59 | 0.992 | Au 38% |
| 24 | 1.90 to 2.06 | 1.85 | 0.45 | 0.992 | Au 36% |
| 25 | 1.93 to 2.11 | 1.87 | 0.38 | 0.991 | Ag 38% |
| 26 | 1.94 to 2.19 | 1.98 | 0.53 | 0.991 | Ag 40% |
| 27 | 1.98 to 2.24 | 2.11 | 0.63 | 0.990 | Ag 44% |
| 28 | 2.07 to 2.30 | 2.27 | 0.44 | 0.990 | Au 41% |
| 29 | 2.11 to 2.36 | 2.28 | 0.40 | 0.989 | Au 35% |
| 30 | 2.17 to 2.44 | 2.06 | 0.40 | 0.989 | Ag 33% |
| 31 | 2.25 to 2.52 | 1.91 | 0.42 | 0.988 | Ag 34% |
| 32 | 2.31 to 2.59 | 1.79 | 0.34 | 0.987 | Ag 39% |
| 33 | 2.42 to 2.64 | 1.71 | 0.40 | 0.987 | Ag 36% |
| 34 | 2.46 to 2.68 | 1.56 | 0.26 | 0.986 | Ag 33% |
| 35 | 2.52 to 2.73 | 1.56 | 0.29 | 0.985 | Ag 36% |
| 36 | 2.61 to 2.81 | 1.50 | 0.25 | 0.985 | Zn 30% |
| 37 | 2.68 to 2.88 | 1.40 | 0.24 | 0.984 | Zn 32% |
| 38 | 2.76 to 2.99 | 1.22 | 0.31 | 0.983 | Zn 39% |
| 39 | 2.81 to 3.05 | 1.20 | 0.47 | 0.982 | Zn 40% |
| 40 | 2.89 to 3.13 | 1.05 | 0.27 | 0.981 | Zn 42% |
| 41 | 2.94 to 3.22 | 1.04 | 0.27 | 0.980 | Zn 44% |
| 42 | 3.01 to 3.27 | 1.01 | 0.26 | 0.979 | Zn 44% |
| 43 | 3.06 to 3.31 | 0.96 | 0.23 | 0.978 | Zn 43% |
| 44 | 3.17 to 3.40 | 0.97 | 0.22 | 0.978 | Zn 43% |
| 45 | 3.23 to 3.46 | 0.87 | 0.24 | 0.977 | Zn 46% |
| 46 | 3.27 to 3.50 | 0.79 | 0.23 | 0.976 | Zn 46% |
| 47 | 3.32 to 3.54 | 0.77 | 0.21 | 0.975 | Zn 46% |
| 48 | 3.38 to 3.57 | 0.80 | 0.28 | 0.975 | Zn 47% |
| 49 | 3.43 to 3.61 | 0.73 | 0.31 | 0.974 | Zn 47% |
| 50 | 3.47 to 3.66 | 0.77 | 0.37 | 0.973 | Zn 47% |
| 51 | 3.52 to 3.71 | 0.92 | 0.23 | 0.972 | F 45% |
| 52 | 3.59 to 3.83 | 1.03 | 0.21 | 0.971 | F 46% |
| 53 | 3.68 to 3.94 | 1.05 | 0.20 | 0.970 | F 48% |
| 54 | 3.77 to 4.01 | 1.01 | 0.19 | 0.969 | F 47% |
| 55 | 3.81 to 4.14 | 0.94 | 0.18 | 0.968 | F 50% |
| 56 | 3.87 to 4.21 | 0.98 | 0.19 | 0.967 | F 51% |
| 57 | 3.93 to 4.25 | 0.97 | 0.16 | 0.966 | F 48% |
| 58 | 3.97 to 4.31 | 0.98 | 0.14 | 0.965 | F 48% |
| 59 | 4.03 to 4.38 | 0.91 | 0.15 | 0.964 | F 51% |
| 60 | 4.08 to 4.42 | 0.91 | 0.12 | 0.963 | F 54% |
| 61 | 4.13 to 4.48 | 0.87 | 0.14 | 0.962 | F 54% |
| 62 | 4.19 to 4.57 | 0.87 | 0.15 | 0.961 | F 54% |
| 63 | 4.23 to 4.60 | 1.01 | 0.14 | 0.959 | F 57% |
| 64 | 4.34 to 4.65 | 0.98 | 0.13 | 0.958 | F 56% |
| 65 | 4.41 to 4.70 | 1.06 | 0.12 | 0.957 | F 59% |
| 66 | 4.45 to 4.77 | 1.03 | 0.11 | 0.955 | F 62% |
| 67 | 4.54 to 4.83 | 1.04 | 0.12 | 0.954 | F 63% |
| 68 | 4.61 to 4.86 | 1.07 | 0.11 | 0.953 | F 62% |
| 69 | 4.66 to 4.92 | 1.08 | 0.12 | 0.952 | F 64% |
| 70 | 4.70 to 5.02 | 1.03 | 0.12 | 0.951 | F 66% |
| 71 | 4.78 to 5.06 | 1.06 | 0.14 | 0.949 | F 65% |
| 72 | 4.86 to 5.11 | 1.02 | 0.14 | 0.948 | F 65% |
| 73 | 4.90 to 5.17 | 0.96 | 0.12 | 0.947 | F 66% |
| 74 | 4.97 to 5.22 | 1.00 | 0.17 | 0.946 | F 68% |
| 75 | 5.02 to 5.29 | 0.99 | 0.18 | 0.945 | F 69% |
| 76 | 5.07 to 5.35 | 0.92 | 0.13 | 0.944 | F 69% |
| 77 | 5.11 to 5.40 | 0.92 | 0.13 | 0.943 | F 67% |
| 78 | 5.16 to 5.47 | 0.98 | 0.17 | 0.942 | F 66% |
| 79 | 5.22 to 5.54 | 0.91 | 0.12 | 0.940 | F 67% |
| 80 | 5.28 to 5.59 | 0.91 | 0.14 | 0.939 | F 68% |
| 81 | 5.37 to 5.64 | 0.93 | 0.13 | 0.938 | F 69% |
| 82 | 5.41 to 5.71 | 1.02 | 0.14 | 0.937 | F 68% |
| 83 | 5.45 to 5.76 | 1.07 | 0.14 | 0.935 | F 70% |
| 84 | 5.48 to 5.85 | 1.09 | 0.11 | 0.934 | F 68% |
| 85 | 5.55 to 5.90 | 1.16 | 0.13 | 0.933 | F 66% |
| 86 | 5.60 to 5.97 | 1.16 | 0.12 | 0.932 | F 70% |
| 87 | 5.64 to 6.02 | 1.13 | 0.10 | 0.931 | F 69% |
| 88 | 5.70 to 6.06 | 1.17 | 0.13 | 0.929 | F 68% |
| 89 | 5.78 to 6.12 | 1.18 | 0.12 | 0.928 | F 68% |
| 90 | 5.86 to 6.16 | 1.15 | 0.10 | 0.927 | F 71% |
| 91 | 5.93 to 6.22 | 1.14 | 0.11 | 0.925 | F 68% |
| 92 | 6.00 to 6.28 | 1.17 | 0.13 | 0.923 | F 72% |
| 93 | 6.11 to 6.33 | 1.20 | 0.15 | 0.921 | F 73% |
| 94 | 6.18 to 6.47 | 1.25 | 0.18 | 0.919 | F 72% |
| 95 | 6.30 to 6.54 | 1.42 | 0.17 | 0.916 | F 74% |
| 96 | 6.39 to 6.64 | 1.43 | 0.19 | 0.914 | F 76% |
| 97 | 6.48 to 6.74 | 1.44 | 0.19 | 0.912 | F 74% |
| 98 | 6.50 to 6.82 | 1.41 | 0.16 | 0.911 | F 73% |
| 99 | 6.54 to 6.87 | 1.32 | 0.22 | 0.909 | F 69% |
| 100 | 6.59 to 6.93 | 1.22 | 0.24 | 0.907 | F 65% |
| 101 | 6.68 to 6.97 | 1.26 | 0.22 | 0.905 | F 67% |
| 102 | 6.87 to 7.03 | 1.25 | 0.23 | 0.903 | F 68% |
| 103 | 6.91 to 7.09 | 1.25 | 0.20 | 0.901 | F 67% |
| 104 | 6.99 to 7.15 | 1.27 | 0.19 | 0.900 | F 67% |
| 105 | 7.06 to 7.24 | 1.22 | 0.18 | 0.898 | F 67% |
| 106 | 7.13 to 7.29 | 1.23 | 0.18 | 0.897 | F 71% |
| 107 | 7.20 to 7.34 | 1.24 | 0.21 | 0.895 | F 72% |
| 108 | 7.25 to 7.39 | 1.29 | 0.21 | 0.893 | F 74% |
| 109 | 7.32 to 7.45 | 1.34 | 0.19 | 0.892 | F 77% |
| 110 | 7.38 to 7.55 | 1.41 | 0.16 | 0.890 | F 78% |
| 111 | 7.44 to 7.65 | 1.48 | 0.21 | 0.887 | F 80% |
| 112 | 7.48 to 7.70 | 1.56 | 0.18 | 0.885 | F 81% |
| 113 | 7.51 to 7.76 | 1.54 | 0.15 | 0.883 | F 82% |
| 114 | 7.59 to 7.83 | 1.48 | 0.15 | 0.882 | F 81% |
| 115 | 7.63 to 7.90 | 1.47 | 0.17 | 0.880 | F 81% |
| 116 | 7.71 to 7.93 | 1.49 | 0.17 | 0.878 | F 81% |
| 117 | 7.76 to 8.02 | 1.53 | 0.18 | 0.877 | F 81% |
| 118 | 7.84 to 8.09 | 1.53 | 0.17 | 0.875 | F 80% |
| 119 | 7.93 to 8.18 | 1.56 | 0.17 | 0.873 | F 81% |
| 120 | 7.99 to 8.26 | 1.61 | 0.15 | 0.870 | F 83% |
| 121 | 8.07 to 8.33 | 1.59 | 0.16 | 0.868 | F 82% |
| 122 | 8.13 to 8.38 | 1.56 | 0.16 | 0.866 | F 82% |
| 123 | 8.20 to 8.51 | 1.65 | 0.17 | 0.864 | F 83% |
| 124 | 8.24 to 8.61 | 1.56 | 0.16 | 0.861 | F 82% |
| 125 | 8.35 to 8.75 | 1.54 | 0.15 | 0.859 | F 82% |
| 126 | 8.44 to 8.81 | 1.52 | 0.14 | 0.856 | F 83% |
| 127 | 8.58 to 8.93 | 1.47 | 0.20 | 0.853 | F 78% |
| 128 | 8.65 to 8.99 | 1.50 | 0.19 | 0.850 | F 84% |
| 129 | 8.74 to 9.08 | 1.53 | 0.19 | 0.847 | F 85% |
| 130 | 8.81 to 9.22 | 1.52 | 0.17 | 0.844 | F 87% |
| 131 | 8.91 to 9.32 | 1.52 | 0.13 | 0.841 | F 87% |
| 132 | 9.00 to 9.46 | 1.51 | 0.13 | 0.837 | F 85% |
| 133 | 9.10 to 9.59 | 1.50 | 0.13 | 0.834 | F 86% |
| 134 | 9.17 to 9.67 | 1.54 | 0.11 | 0.830 | F 85% |
| 135 | 9.31 to 9.75 | 1.53 | 0.12 | 0.827 | F 84% |
| 136 | 9.37 to 9.83 | 1.51 | 0.10 | 0.824 | F 83% |
| 137 | 9.49 to 9.87 | 1.47 | 0.11 | 0.821 | F 82% |
| 138 | 9.63 to 9.92 | 1.49 | 0.08 | 0.817 | F 83% |
| 139 | 9.78 to 10.09 | 1.53 | 0.11 | 0.814 | F 84% |
| 140 | 9.82 to 10.15 | 1.52 | 0.14 | 0.811 | F 84% |
| 141 | 9.97 to 10.21 | 1.50 | 0.12 | 0.809 | F 85% |
| 142 | 10.01 to 10.32 | 1.51 | 0.12 | 0.806 | F 84% |
| 143 | 10.09 to 10.42 | 1.52 | 0.11 | 0.803 | F 85% |
| 144 | 10.19 to 10.47 | 1.48 | 0.10 | 0.800 | F 84% |
| 145 | 10.23 to 10.57 | 1.44 | 0.07 | 0.798 | F 84% |
| 146 | 10.28 to 10.63 | 1.45 | 0.06 | 0.795 | F 85% |
| 147 | 10.37 to 10.67 | 1.45 | 0.06 | 0.793 | F 85% |
| 148 | 10.41 to 10.77 | 1.50 | 0.08 | 0.791 | F 85% |
| 149 | 10.49 to 10.94 | 1.49 | 0.11 | 0.787 | F 83% |
| 150 | 10.57 to 11.05 | 1.52 | 0.14 | 0.784 | F 83% |
| 151 | 10.64 to 11.32 | 1.64 | 0.21 | 0.779 | F 84% |
| 152 | 10.77 to 11.38 | 1.73 | 0.19 | 0.775 | F 87% |
| 153 | 10.84 to 11.58 | 1.50 | 0.24 | 0.770 | F 86% |
| 154 | 11.05 to 11.70 | 1.49 | 0.22 | 0.765 | F 87% |
| 155 | 11.36 to 11.76 | 1.18 | 0.19 | 0.758 | F 85% |
| 156 | 11.46 to 11.84 | 1.19 | 0.21 | 0.755 | F 85% |
| 157 | 11.50 to 11.92 | 1.14 | 0.19 | 0.752 | F 84% |
| 158 | 11.64 to 11.98 | 1.12 | 0.17 | 0.749 | F 84% |
| 159 | 11.70 to 12.13 | 1.17 | 0.15 | 0.745 | F 85% |
| 160 | 11.83 to 12.24 | 1.18 | 0.16 | 0.741 | F 87% |
| 161 | 11.90 to 12.49 | 1.24 | 0.11 | 0.736 | F 87% |
| 162 | 12.05 to 12.59 | 1.15 | 0.15 | 0.733 | F 89% |
| 163 | 12.20 to 12.69 | 1.16 | 0.16 | 0.728 | F 89% |
| 164 | 12.42 to 12.79 | 1.09 | 0.15 | 0.720 | F 92% |
| 165 | 12.57 to 12.94 | 1.08 | 0.10 | 0.714 | F 92% |
| 166 | 12.76 to 13.12 | 1.09 | 0.09 | 0.709 | F 90% |
| 167 | 12.90 to 13.48 | 1.10 | 0.12 | 0.700 | F 91% |
| 168 | 13.01 to 13.61 | 1.06 | 0.18 | 0.694 | F 92% |
| 169 | 13.16 to 13.68 | 1.03 | 0.18 | 0.690 | F 94% |
| 170 | 13.21 to 13.79 | 1.09 | 0.16 | 0.686 | F 93% |
| 171 | 13.38 to 13.83 | 1.08 | 0.18 | 0.681 | F 95% |
| 172 | 13.65 to 13.95 | 1.00 | 0.16 | 0.676 | F 94% |
| 173 | 13.79 to 14.10 | 1.07 | 0.16 | 0.670 | F 94% |
| 174 | 14.00 to 14.23 | 1.16 | 0.09 | 0.664 | F 95% |
| 175 | 14.14 to 14.41 | 1.11 | 0.07 | 0.659 | F 95% |
| 176 | 14.44 to 14.66 | 1.15 | 0.03 | 0.648 | F 95% |
| 177 | 14.72 to 15.09 | 1.06 | 0.05 | 0.635 | F 97% |
| 178 | 15.04 to 15.16 | 0.51 | 0.02 | 0.629 | F 89% |
| 179 | 15.26 to 15.63 | 0.53 | 0.03 | 0.617 | F 89% |
| 180 | 15.60 to 16.15 | 0.57 | 0.03 | 0.601 | F 89% |

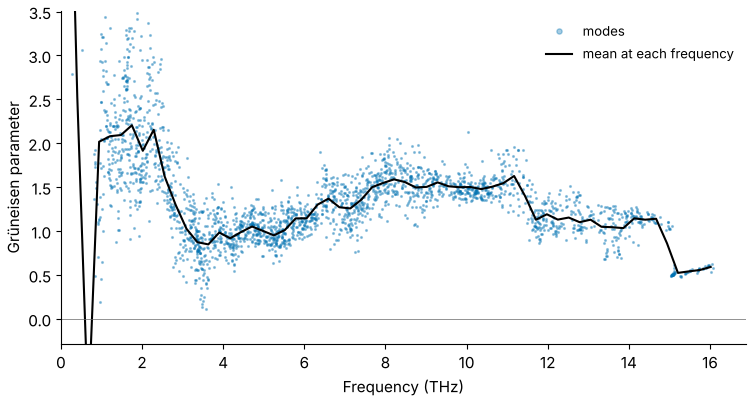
The volume Grüneisen parameters of 2,500 modes of F1 picked at random from the mesh, of which 26 lie outside the plot. A positive one softens as the crystal swells. Modes with a negative one hold 0.7% of the heat capacity at 300 K.

#### Expansion to first order

Warming at a fixed cell builds up a thermal pressure, positive in compression, whose slope with temperature is Σ c·γᵢ/V over the modes, where c is a mode's heat capacity. Letting the cell yield turns that into α = S·Σ c·γ/V. At 300 K, Cv = 2.6722 k per atom and V = 12.957 Å³ per atom, so Cv/V = 2.8473 MPa/K.

| Direction | γ, weighted by heat capacity | Thermal pressure's slope (MPa/K) | α (10⁻⁶/K) |
| --- | --- | --- | --- |
| xx | 1.347 | 3.835 | 12.98 |
| yy | 1.508 | 4.295 | 17.82 |
| zz | 1.214 | 3.456 | 18.84 |
| yz | 0.086 | 0.245 | 12.97 |
| xz | −0.181 | −0.515 | −23.11 |
| xy | 0.059 | 0.168 | 4.76 |

The first three add up to a volume coefficient of 49.6×10⁻⁶/K, and the shears are engineering strains. The tensor's principal values are 1.8, 18.7, 29.2×10⁻⁶/K. Zero-point motion alone swells the static cell by 0.82% in volume. The heat capacity at constant pressure adds T·V·α·C·α, which is 0.0584 k per atom at 300 K.

| T (K) | γ = αBV/Cv | α along a (10⁻⁶/K) | along b | along c | α volume | Volume over the static one (%) | Cp (J/(K mol of atoms)) |
| --- | --- | --- | --- | --- | --- | --- | --- |
| 30 | 1.637 | 1.34 | 2.51 | −0.04 | 9.18 | 0.826 | 3.271 |
| 40 | 1.575 | 2.04 | 3.43 | 1.97 | 13.06 | 0.837 | 4.841 |
| 50 | 1.510 | 2.78 | 4.31 | 3.78 | 16.46 | 0.852 | 6.369 |
| 75 | 1.412 | 4.65 | 6.48 | 7.44 | 23.91 | 0.903 | 9.908 |
| 100 | 1.369 | 6.41 | 8.50 | 10.06 | 30.17 | 0.971 | 12.914 |
| 125 | 1.347 | 7.93 | 10.21 | 11.93 | 35.22 | 1.053 | 15.348 |
| 150 | 1.334 | 9.18 | 11.59 | 13.26 | 39.14 | 1.146 | 17.267 |
| 200 | 1.318 | 10.99 | 13.52 | 14.92 | 44.46 | 1.356 | 19.940 |
| 250 | 1.308 | 12.14 | 14.71 | 15.83 | 47.65 | 1.587 | 21.608 |
| 300 | 1.303 | 12.88 | 15.47 | 16.37 | 49.64 | 1.830 | 22.703 |
| 350 | 1.299 | 13.38 | 15.97 | 16.72 | 50.95 | 2.082 | 23.463 |
| 400 | 1.297 | 13.73 | 16.31 | 16.95 | 51.85 | 2.339 | 24.019 |
| 450 | 1.295 | 13.98 | 16.56 | 17.12 | 52.49 | 2.600 | 24.445 |
| 500 | 1.294 | 14.16 | 16.74 | 17.24 | 52.96 | 2.864 | 24.786 |
| 600 | 1.292 | 14.41 | 16.99 | 17.39 | 53.58 | 3.397 | 25.309 |
| 700 | 1.291 | 14.57 | 17.14 | 17.49 | 53.97 | 3.935 | 25.709 |
| 800 | 1.290 | 14.67 | 17.24 | 17.55 | 54.23 | 4.476 | 26.042 |
| 900 | 1.289 | 14.74 | 17.31 | 17.60 | 54.40 | 5.019 | 26.333 |
| 1000 | 1.289 | 14.79 | 17.36 | 17.63 | 54.53 | 5.564 | 26.599 |

Under 30 K the mesh is too coarse for the few modes that count.

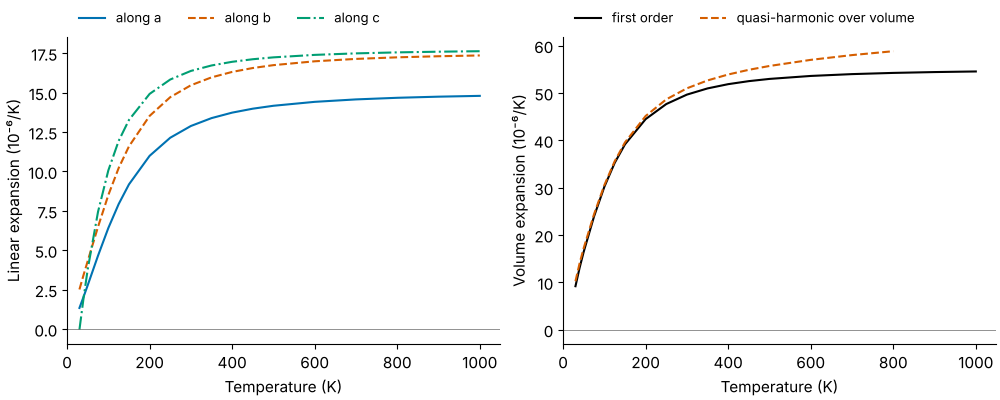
The coefficients of thermal expansion of F1, along the conventional cell's axes to first order (left) and of its volume (right). The quasi-harmonic curve ends where its least free energy leaves the volumes in the fit, or at 1,000 K.

#### The quasi-harmonic approximation over volume

At each of these volumes the cell's shape and the atoms were relaxed in the static potential, and the phonons were calculated again. Energies are in meV per atom, the static one being measured from the static minimum.

| Change (%) | Volume (Å³/atom) | Static energy | Static pressure (GPa) | Lowest mode (THz) | Mean (THz) | Phonons' free energy at 0 K | 300 K | 600 K | 900 K | In the fit |
| --- | --- | --- | --- | --- | --- | --- | --- | --- | --- | --- |
| −3.5 | 12.504 | 4.02 | 2.958 | 0.19 | 6.915 | 42.90 | −4.24 | −123.72 | −282.11 | yes |
| −2.0 | 12.698 | 1.27 | 1.602 | 0.17 | 6.785 | 42.09 | −5.98 | −126.92 | −286.84 | yes |
| −1.0 | 12.828 | 0.31 | 0.774 | 0.17 | 6.703 | 41.58 | −7.07 | −128.93 | −289.79 | yes |
| 0.0 | 12.957 | 0.00 | 0.000 | 0.15 | 6.623 | 41.08 | −8.12 | −130.87 | −292.66 | yes |
| 1.0 | 13.087 | 0.29 | −0.720 | 0.12 | 6.544 | 40.59 | −9.28 | −133.02 | −295.84 | yes |
| 2.0 | 13.216 | 1.14 | −1.370 | 0.11 | 6.472 | 40.15 | −10.27 | −134.86 | −298.56 | yes |
| 3.5 | 13.411 | 3.32 | −2.202 | 0.09 | 6.378 | 39.57 | −11.68 | −137.50 | −302.46 | yes |
| 5.0 | 13.605 | 6.45 | −2.949 | 0.08 | 6.290 | 39.02 | −13.12 | −140.22 | −306.49 | yes |
| 7.0 | 13.864 | 11.89 | −3.698 | 0.03i | 6.193 | 38.42 | −15.00 | −143.81 | −311.83 | no |
| 9.5 | 14.188 | 19.11 | −3.421 | 0.14i | 6.230 | 38.64 | −14.54 | −142.96 | −310.58 | no |

Modes that are imaginary or under 0.1 THz are left out of the sums, and take their entropy with them. So the fit uses the longest run of volumes round the static one in which a real lowest mode keeps a third of its frequency, the share that is left out changes by under 0.05%, the cell relaxed, and the results lie on smooth curves.

The static energy is fitted by a third-order Birch–Murnaghan curve, which gives the calculated pressures within 0.04 GPa, and the phonons' free energy by a parabola, which misses it at 300 K by at most 0.054 meV per atom. Their sum F is least at the equilibrium volume. There B = V·∂²F/∂V², α = (∂s/∂V)/B with s the entropy, and Cp = Cv + T·V·B·α².

| T (K) | Volume (Å³/atom) | B (GPa) | α volume (10⁻⁶/K) | The same to first order | Cp (J/(K mol of atoms)) |
| --- | --- | --- | --- | --- | --- |
| 0 | 13.0594 | 72.2 | 0.0 | 0.0 | 0.000 |
| 50 | 13.0643 | 71.8 | 17.2 | 16.5 | 6.442 |
| 75 | 13.0712 | 71.5 | 24.4 | 23.9 | 10.002 |
| 100 | 13.0803 | 71.1 | 30.5 | 30.2 | 13.022 |
| 125 | 13.0910 | 70.6 | 35.6 | 35.2 | 15.457 |
| 150 | 13.1034 | 70.2 | 39.6 | 39.1 | 17.370 |
| 200 | 13.1312 | 69.2 | 45.1 | 44.5 | 20.019 |
| 250 | 13.1623 | 68.3 | 48.6 | 47.6 | 21.661 |
| 300 | 13.1951 | 67.3 | 51.0 | 49.6 | 22.729 |
| 350 | 13.2292 | 66.4 | 52.6 | 51.0 | 23.465 |
| 400 | 13.2648 | 65.4 | 53.9 | 51.8 | 23.998 |
| 450 | 13.3008 | 64.5 | 54.9 | 52.5 | 24.403 |
| 500 | 13.3374 | 63.6 | 55.7 | 53.0 | 24.724 |
| 600 | 13.4129 | 61.8 | 57.0 | 53.6 | 25.210 |
| 700 | 13.4903 | 60.1 | 58.0 | 54.0 | 25.575 |
| 800 | 13.5693 | 58.5 | 58.8 | 54.2 | 25.870 |

By 900 K the least free energy has left the volumes in the fit, and no value is given.

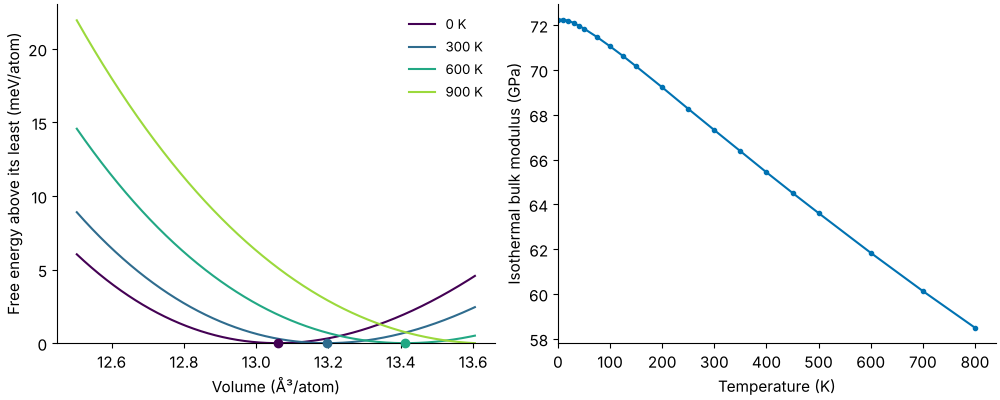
The fitted quasi-harmonic free energy of F1 against volume, each curve measured from its own lowest value, with a dot on each minimum that lies inside the range (left). The bulk modulus is the curvature at the minimum (right).

#### Error bars

The first-order calculation was repeated with a supercell of 1260 atoms, a mesh of 6×6×4 and strains of ±1.0%. Its lowest mode is 0.22 THz. At 300 K the two runs give the following.

| Run | α along a (10⁻⁶/K) | along b | along c | α volume | γ = αBV/Cv | Static B (GPa) | Cp (J/(K mol of atoms)) | Entropy (J/(K mol of atoms)) |
| --- | --- | --- | --- | --- | --- | --- | --- | --- |
| Main | 12.88 | 15.47 | 16.37 | 49.64 | 1.30 | 74.72 | 22.70 | 30.55 |
| Repeated | 14.04 | 14.46 | 14.96 | 49.24 | 1.29 | 74.67 | 22.71 | 30.55 |

The fit over volume was repeated without an outer volume.

| Fit | B (GPa) | α volume (10⁻⁶/K) |
| --- | --- | --- |
| All volumes | 67.31 | 50.97 |
| Without the smallest | 67.40 | 50.92 |
| Without the largest | 68.30 | 49.93 |

| Value | Source | Arithmetic | Change |
| --- | --- | --- | --- |
| Volume expansion, first order (10⁻⁶/K) | supercell, mesh and strain | 49.24 − 49.64 | −0.40 |
| Volume expansion, first order (10⁻⁶/K) | the two theories | 50.97 − 49.64 | 1.33 |
| Volume expansion, quasi-harmonic over volume (10⁻⁶/K) | the two theories | 49.64 − 50.97 | −1.33 |
| Volume expansion, quasi-harmonic over volume (10⁻⁶/K) | the fit's range | 49.93 − 50.97 | −1.04 |
| Grüneisen parameter, αBV/Cv | supercell, mesh and strain | 1.29 − 1.30 | −0.01 |
| Grüneisen parameter, αBV/Cv | the two theories | 1.33 × 0.0262, which is BV/Cv in 10⁶ K | 0.03 |
| Cp (J/(K mol of atoms)) | supercell, mesh and strain | 22.71 − 22.70 | 0.01 |
| Cp (J/(K mol of atoms)) | the expansion's bar | 2 × 1.39/49.64 × 0.49, which is Cp − Cv | 0.03 |
| Vibrational entropy (J/(K mol of atoms)) | supercell, mesh and strain | 30.55 − 30.55 | 0.00 |
| Static bulk modulus (GPa) | supercell, mesh and strain | 74.67 − 74.72 | −0.05 |
| Bulk modulus, quasi-harmonic over volume (GPa) | the fit's range | 68.30 − 67.31 | 0.99 |

A value's bar is the root of the sum of the squares of its changes, and at least one in the last place that is printed.

### The polymorph's values

| At 300 K | Value | Error bar | The bar covers |
| --- | --- | --- | --- |
| Volume expansion, first order (10⁻⁶/K) | 49.6 | ±1.4 | supercell, mesh and strain; the two theories |
| Volume expansion, quasi-harmonic over volume (10⁻⁶/K) | 51.0 | ±1.7 | the two theories; the fit's range |
| Grüneisen parameter, αBV/Cv | 1.30 | ±0.03 | supercell, mesh and strain; the two theories |
| Cp (J/(K mol of atoms)) | 22.70 | ±0.03 | supercell, mesh and strain; the expansion's bar |
| Vibrational entropy (J/(K mol of atoms)) | 30.55 | ±0.01 | supercell, mesh and strain |
| Static bulk modulus (GPa) | 74.7 | ±0.1 | supercell, mesh and strain |
| Bulk modulus, quasi-harmonic over volume (GPa) | 67.3 | ±1.0 | the fit's range |
| Cp (J/(g K)) | 0.432 | ±0.001 | supercell, mesh and strain; the expansion's bar |
| Debye temperature of the hot limit, from the mean square frequency (K) | 476 | not calculated | nothing |

The linear expansion of F1 at 300 K, to first order and in 10⁻⁶/K, is:

| Run | Along a | Along b | Along c | Least principal value | Middle | Greatest |
| --- | --- | --- | --- | --- | --- | --- |
| Main | 12.9 | 15.5 | 16.4 | 1.8 | 18.7 | 29.2 |
| Repeated with other settings | 14.0 | 14.5 | 15.0 | −0.2 | 18.8 | 30.6 |

As a test, six supercells were drawn from the harmonic phonons' own distribution of displacements, with zero-point motion. This is the rms force that the harmonic constants miss in them, as a share of the whole, at the first of 100, 300 and 600 K where it passes 40%. The test's supercell is smaller than the phonons', and has harmonic constants of its own. A large share need not shift an element's mean frequency much.

| T (K) | All atoms of F1 | Tl | K | Au | Ag | Zn | F |
| --- | --- | --- | --- | --- | --- | --- | --- |
| 300 | 39% | 34% | 33% | 26% | 65% | 36% | 36% |
| 600 | 56% | 54% | 44% | 35% | 80% | 48% | 54% |

No bar covers anharmonicity beyond the quasi-harmonic level or the functional's error. In F1 56% of the rms force at 600 K isn't harmonic, so its values at that temperature and above are rough. For Ag in F1 65% of the rms force isn't harmonic at 300 K, so that element's motion is rough from there. No separate long-range electric term is added to the phonons, so the splitting of longitudinal from transverse optical modes is missing at Γ and rough near it. Values above room temperature assume that the phase survives.

## Powder patterns and thermal motion of polymorph F1

DFT here is VASP in r²SCAN+rVV10.

The phonons here are calculated in the learned interatomic potential that was used for the structure search.

A powder pattern is how a laboratory would recognise the phase. The lines' places follow from the cell by Bragg's law, λ = 2d sin θ, and their strengths from the structure factor F = Σ f·exp(−2π² g·U·g)·exp(2πi g·r), summed over the atoms. Here g is the reciprocal vector of length 1/d, r an atom's place, U its tensor of mean square displacements, and f its scattering strength. For X-rays f starts at the atomic number and falls with sin θ/λ, and for neutrons it's a fixed length, which doesn't grow with the atomic number. Both come from standard tables for neutral, natural atoms. The wavelength is set to λ = 1.5406 Å (copper Kα₁) throughout.

Polymorph F1's values are those of ordering F1-65 (P1, 60 atoms) alone. It stands for 100% of the weight at 300 K, which is its own and that of any other orderings that weren't calculated and are assigned to it. It is periodic, so disorder among the sites isn't included.

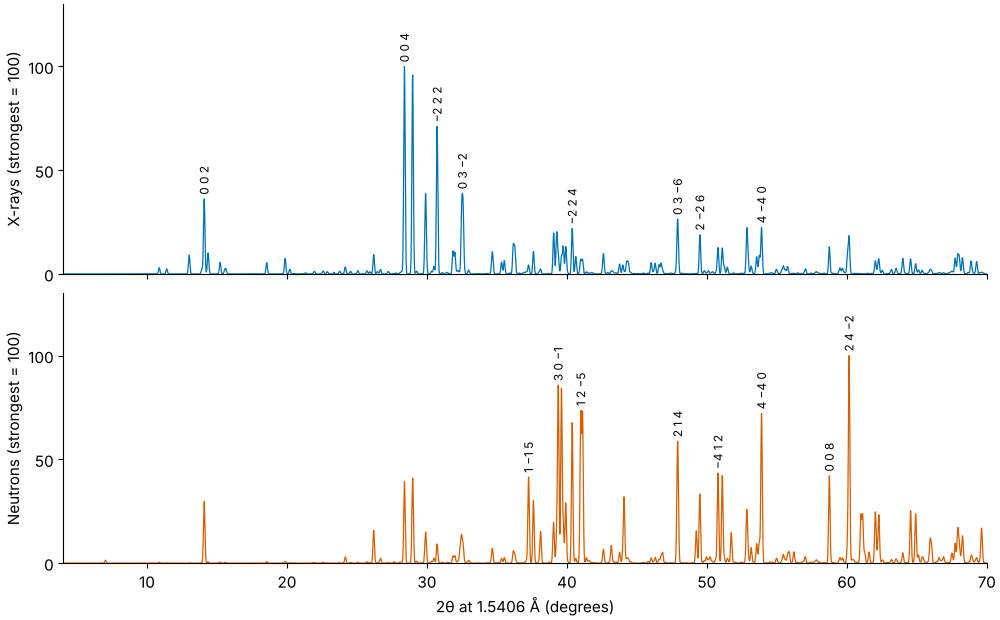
The calculated powder pattern of F1, for X-rays (top) and neutrons (bottom). Lines are given a full width of 0.12°, and some strong peaks are labelled, in the conventional cell of F1, by the reflection that adds the most at their top.

### Polymorph F1

DFT's static cell, in P1, has a = 7.451, b = 9.098 and c = 12.896 Å, with α = 102.4°, β = 91.8° and γ = 113.7°. The thermal strain comes from the learned potential's phonons in twelve strained cells. To first order it is the elastic compliance times Σ E·γ/V, where E is a mode's energy with its zero-point part, γ its Grüneisen tensor and V the volume. At 300 K that gives 0.52%, 0.60% and 0.58% along a, b and c. The cell then has a = 7.490, b = 9.153 and c = 12.971 Å, with α = 102.1°, β = 92.2° and γ = 113.6°, which is 1.8% larger in volume. The fractional coordinates are left as DFT's.

#### Thermal motion

An atom of mass m has U = Σ E·e·e*/(m·ω²), averaged over the mesh's wave vectors and summed over the branches, where E is a mode's energy with its zero-point part and e the atom's part of its eigenvector. These come from the learned potential's harmonic phonons, on a mesh of 8×8×4. A finite mesh misses a little of the longest waves' motion. At 300 K the distinct sites have the following, in Å², with B = 8π²U for the mean.

| Element and Wyckoff letter | x | y | z | Least U | Middle | Greatest | Mean U | B |
| --- | --- | --- | --- | --- | --- | --- | --- | --- |
| Tl a | 0.3364 | 0.7650 | 0.4991 | 0.0146 | 0.0221 | 0.0319 | 0.0229 | 1.80 |
| K a | 0.5014 | 0.9171 | 0.0010 | 0.0111 | 0.0128 | 0.0169 | 0.0136 | 1.08 |
| Au a | 0.6658 | 0.5790 | 0.9984 | 0.0102 | 0.0119 | 0.0157 | 0.0126 | 1.00 |
| Ag a | 0.9980 | 0.9273 | 0.5074 | 0.0150 | 0.0200 | 0.0454 | 0.0268 | 2.12 |
| Zn a | 0.4015 | 0.0895 | 0.7468 | 0.0081 | 0.0091 | 0.0109 | 0.0094 | 0.74 |
| Zn a | 0.2580 | 0.4145 | 0.2563 | 0.0081 | 0.0092 | 0.0106 | 0.0093 | 0.74 |
| Zn a | 0.9030 | 0.0872 | 0.7501 | 0.0078 | 0.0086 | 0.0126 | 0.0096 | 0.76 |
| Zn a | 0.7622 | 0.4119 | 0.2499 | 0.0075 | 0.0088 | 0.0122 | 0.0095 | 0.75 |
| F a | 0.0551 | 0.2088 | 0.6435 | 0.0120 | 0.0127 | 0.0194 | 0.0147 | 1.16 |
| F a | 0.5890 | 0.1998 | 0.1436 | 0.0106 | 0.0125 | 0.0150 | 0.0127 | 1.00 |
| F a | 0.1909 | 0.3717 | 0.0960 | 0.0115 | 0.0137 | 0.0224 | 0.0159 | 1.25 |
| F a | 0.3372 | 0.0528 | 0.5906 | 0.0119 | 0.0160 | 0.0280 | 0.0186 | 1.47 |
| F a | 0.1093 | 0.9933 | 0.7664 | 0.0077 | 0.0119 | 0.0230 | 0.0142 | 1.12 |
| F a | 0.5566 | 0.5099 | 0.2466 | 0.0075 | 0.0108 | 0.0215 | 0.0133 | 1.05 |
| F a | 0.9782 | 0.1377 | 0.4148 | 0.0124 | 0.0170 | 0.0249 | 0.0181 | 1.43 |
| F a | 0.4827 | 0.1413 | 0.9074 | 0.0115 | 0.0135 | 0.0227 | 0.0159 | 1.26 |
| F a | 0.0737 | 0.3052 | 0.8559 | 0.0121 | 0.0124 | 0.0154 | 0.0133 | 1.05 |
| F a | 0.6121 | 0.2833 | 0.3564 | 0.0108 | 0.0136 | 0.0202 | 0.0149 | 1.17 |
| F a | 0.3047 | 0.6549 | 0.2707 | 0.0077 | 0.0106 | 0.0181 | 0.0121 | 0.96 |
| F a | 0.6944 | 0.1758 | 0.7327 | 0.0073 | 0.0108 | 0.0236 | 0.0139 | 1.10 |
| Ag a | 0.6576 | 0.0866 | 0.4816 | 0.0135 | 0.0272 | 0.0953 | 0.0453 | 3.58 |
| Ag a | 0.8406 | 0.2584 | 0.0003 | 0.0143 | 0.0203 | 0.0246 | 0.0197 | 1.56 |
| Au a | 0.9997 | 0.9180 | 0.0017 | 0.0102 | 0.0117 | 0.0164 | 0.0128 | 1.01 |
| Ag a | 0.3312 | 0.2469 | 0.4957 | 0.0135 | 0.0229 | 0.0528 | 0.0297 | 2.35 |
| Zn a | 0.7391 | 0.4129 | 0.7423 | 0.0083 | 0.0089 | 0.0113 | 0.0095 | 0.75 |
| Zn a | 0.5988 | 0.7482 | 0.2524 | 0.0080 | 0.0090 | 0.0109 | 0.0093 | 0.73 |
| Zn a | 0.2399 | 0.4199 | 0.7522 | 0.0077 | 0.0087 | 0.0125 | 0.0096 | 0.76 |
| Zn a | 0.0937 | 0.7476 | 0.2492 | 0.0080 | 0.0087 | 0.0121 | 0.0096 | 0.76 |
| F a | 0.3827 | 0.5419 | 0.6437 | 0.0109 | 0.0131 | 0.0198 | 0.0146 | 1.15 |
| F a | 0.9240 | 0.5285 | 0.1443 | 0.0119 | 0.0126 | 0.0155 | 0.0133 | 1.05 |
| F a | 0.5151 | 0.6895 | 0.0929 | 0.0113 | 0.0135 | 0.0218 | 0.0155 | 1.23 |
| F a | 0.6964 | 0.3450 | 0.5833 | 0.0118 | 0.0166 | 0.0269 | 0.0185 | 1.46 |
| F a | 0.4480 | 0.3306 | 0.7631 | 0.0073 | 0.0109 | 0.0212 | 0.0131 | 1.04 |
| F a | 0.8913 | 0.8434 | 0.2324 | 0.0075 | 0.0111 | 0.0211 | 0.0132 | 1.04 |
| F a | 0.2841 | 0.4444 | 0.4127 | 0.0114 | 0.0169 | 0.0209 | 0.0164 | 1.30 |
| F a | 0.8129 | 0.4648 | 0.9037 | 0.0116 | 0.0139 | 0.0226 | 0.0160 | 1.27 |
| F a | 0.4073 | 0.6374 | 0.8559 | 0.0104 | 0.0124 | 0.0155 | 0.0128 | 1.01 |
| F a | 0.9480 | 0.6281 | 0.3556 | 0.0108 | 0.0129 | 0.0201 | 0.0146 | 1.15 |
| F a | 0.6310 | 0.9842 | 0.2597 | 0.0074 | 0.0106 | 0.0249 | 0.0143 | 1.13 |
| F a | 0.0335 | 0.5133 | 0.7314 | 0.0076 | 0.0117 | 0.0238 | 0.0144 | 1.14 |
| Ag a | 0.0233 | 0.4162 | 0.5208 | 0.0138 | 0.0244 | 0.0526 | 0.0303 | 2.39 |
| Ag a | 0.1580 | 0.5749 | 0.0007 | 0.0141 | 0.0186 | 0.0230 | 0.0186 | 1.47 |
| Au a | 0.3347 | 0.2550 | 0.0010 | 0.0103 | 0.0116 | 0.0158 | 0.0126 | 0.99 |
| Tl a | 0.6697 | 0.5762 | 0.4980 | 0.0144 | 0.0161 | 0.0181 | 0.0162 | 1.28 |
| Zn a | 0.0706 | 0.7538 | 0.7502 | 0.0082 | 0.0099 | 0.0108 | 0.0096 | 0.76 |
| Zn a | 0.9297 | 0.0839 | 0.2570 | 0.0083 | 0.0093 | 0.0116 | 0.0097 | 0.77 |
| Zn a | 0.5717 | 0.7541 | 0.7518 | 0.0078 | 0.0087 | 0.0118 | 0.0095 | 0.75 |
| Zn a | 0.4247 | 0.0789 | 0.2470 | 0.0079 | 0.0089 | 0.0127 | 0.0099 | 0.78 |
| F a | 0.7226 | 0.8741 | 0.6441 | 0.0113 | 0.0125 | 0.0197 | 0.0145 | 1.14 |
| F a | 0.2550 | 0.8579 | 0.1446 | 0.0102 | 0.0123 | 0.0150 | 0.0125 | 0.99 |
| F a | 0.8671 | 0.0470 | 0.0941 | 0.0119 | 0.0133 | 0.0220 | 0.0157 | 1.24 |
| F a | 0.0247 | 0.7034 | 0.5932 | 0.0120 | 0.0144 | 0.0413 | 0.0226 | 1.78 |
| F a | 0.7713 | 0.6513 | 0.7573 | 0.0075 | 0.0105 | 0.0218 | 0.0133 | 1.05 |
| F a | 0.2229 | 0.1748 | 0.2373 | 0.0075 | 0.0111 | 0.0211 | 0.0132 | 1.04 |
| F a | 0.6788 | 0.8284 | 0.4087 | 0.0120 | 0.0174 | 0.0203 | 0.0166 | 1.31 |
| F a | 0.1327 | 0.7883 | 0.9088 | 0.0116 | 0.0132 | 0.0217 | 0.0155 | 1.22 |
| F a | 0.7455 | 0.9718 | 0.8559 | 0.0106 | 0.0123 | 0.0155 | 0.0128 | 1.01 |
| F a | 0.2764 | 0.9625 | 0.3577 | 0.0120 | 0.0134 | 0.0204 | 0.0153 | 1.21 |
| F a | 0.9633 | 0.3181 | 0.2649 | 0.0073 | 0.0107 | 0.0230 | 0.0137 | 1.08 |
| F a | 0.3680 | 0.8532 | 0.7379 | 0.0076 | 0.0101 | 0.0207 | 0.0128 | 1.01 |

| T (K) | Mean U of Tl | Mean U of K | Mean U of Au | Mean U of Ag | Mean U of Zn | Mean U of F |
| --- | --- | --- | --- | --- | --- | --- |
| 0 | 0.0018 | 0.0031 | 0.0014 | 0.0028 | 0.0018 | 0.0042 |
| 100 | 0.0067 | 0.0054 | 0.0044 | 0.0098 | 0.0037 | 0.0064 |
| 200 | 0.0131 | 0.0094 | 0.0085 | 0.0190 | 0.0065 | 0.0104 |
| 300 | 0.0195 | 0.0136 | 0.0127 | 0.0284 | 0.0095 | 0.0148 |
| 400 | 0.0260 | 0.0180 | 0.0168 | 0.0378 | 0.0126 | 0.0193 |
| 600 | 0.0389 | 0.0268 | 0.0252 | 0.0566 | 0.0188 | 0.0286 |
| 900 | 0.0584 | 0.0400 | 0.0378 | 0.0849 | 0.0281 | 0.0426 |

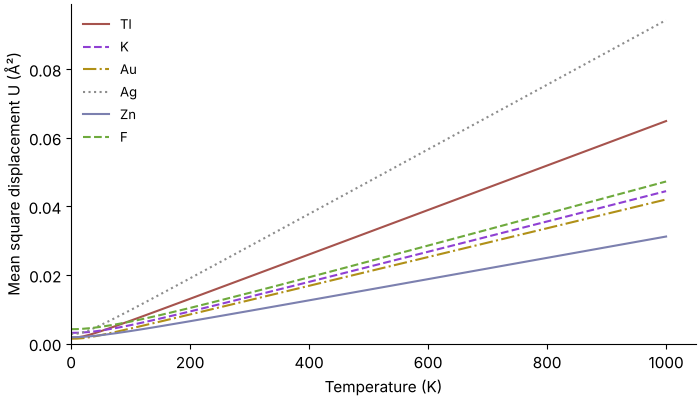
The harmonic mean square displacement along one direction in F1, averaged over directions and over each element's atoms. What remains at 0 K is zero-point motion.

#### The strongest X-ray line, worked through

For 0 0 4, d = 3.1409 Å, so 2θ = 28.39° and sin θ/λ = 0.1592 per Å. Each element's sum is over its atoms in the calculated cell of 60, and holds their phases and thermal factors.

| Element | f (electrons) | Sum, real part | Imaginary part |
| --- | --- | --- | --- |
| Tl | 72.14 | 1.917 | −0.069 |
| K | 14.97 | 0.971 | 0.025 |
| Au | 70.64 | 2.930 | 0.026 |
| Ag | 40.61 | 5.323 | 0.176 |
| Zn | 25.77 | 11.669 | 0.126 |
| F | 7.41 | −7.374 | −0.122 |

Adding f times each sum gives |F| = 822.1 electrons. The line's strength is |F|² times the number of equivalent reflections, 2, times the Lorentz and polarisation factor (1 + cos²2θ)/(sin²θ·cos θ) = 30.4. Neutrons have the same form without the factor 1 + cos²2θ.

#### Lines

From 2θ = 3.1° to 70°, 174 distinct reflections reach 1% of the strongest for X-rays or for neutrons. These are the 150 strongest. Reflections that overlap are listed apart.

| h k l | d (Å) | 2θ (°) | Equivalents | X-ray F (electrons) | X-ray strength (strongest = 100) | Neutron F (fm) | Neutron strength (strongest = 100) |
| --- | --- | --- | --- | --- | --- | --- | --- |
| 0 0 1 | 12.5635 | 7.03 | 2 | 4.2 | 0.0 | 4.8 | 1.4 |
| 0 1 0 | 8.1314 | 10.87 | 2 | 53.4 | 3.0 | 4.0 | 0.4 |
| 0 1 −1 | 7.7500 | 11.41 | 2 | 49.6 | 2.4 | 2.8 | 0.2 |
| 1 −1 0 | 6.7978 | 13.01 | 2 | 110.2 | 9.0 | 0.7 | 0.0 |
| 1 0 −1 | 6.3560 | 13.92 | 2 | 59.3 | 2.3 | 3.7 | 0.2 |
| 0 0 2 | 6.2818 | 14.09 | 2 | 239.1 | 36.2 | 43.5 | 30.1 |
| 0 1 1 | 6.1698 | 14.34 | 2 | 66.0 | 2.7 | 5.1 | 0.4 |
| 1 −1 1 | 6.1576 | 14.37 | 2 | 113.0 | 7.7 | 4.5 | 0.3 |
| −1 1 1 | 5.8146 | 15.23 | 2 | 102.0 | 5.6 | 6.5 | 0.6 |
| 0 1 −2 | 5.6938 | 15.55 | 2 | 54.3 | 1.5 | 4.4 | 0.3 |
| 1 0 1 | 5.6641 | 15.63 | 2 | 66.2 | 2.2 | 4.6 | 0.3 |
| 1 −1 2 | 4.7793 | 18.55 | 2 | 122.9 | 5.4 | 8.9 | 0.7 |
| 1 1 −1 | 4.4642 | 19.87 | 2 | 64.3 | 1.3 | 4.2 | 0.1 |
| −1 1 2 | 4.4639 | 19.87 | 2 | 127.0 | 5.0 | 7.8 | 0.5 |
| 2 −1 0 | 3.7422 | 23.76 | 2 | 78.3 | 1.3 | 7.2 | 0.3 |
| 1 −1 3 | 3.6797 | 24.17 | 2 | 127.5 | 3.4 | 23.5 | 3.0 |
| −2 1 1 | 3.6241 | 24.54 | 2 | 80.5 | 1.3 | 8.4 | 0.4 |
| 2 −1 1 | 3.5500 | 25.06 | 2 | 90.5 | 1.6 | 9.1 | 0.4 |
| −1 1 3 | 3.4614 | 25.72 | 2 | 92.4 | 1.6 | 12.1 | 0.7 |
| 2 −2 0 | 3.3989 | 26.20 | 2 | 205.9 | 7.4 | 56.3 | 15.0 |
| 0 1 3 | 3.3987 | 26.20 | 2 | 86.5 | 1.3 | 9.0 | 0.4 |
| 2 −2 1 | 3.3390 | 26.68 | 2 | 85.7 | 1.2 | 20.9 | 2.0 |
| 0 0 4 | 3.1409 | 28.39 | 2 | 822.1 | 100.0 | 98.9 | 39.7 |
| 2 −2 2 | 3.0788 | 28.98 | 2 | 818.7 | 95.0 | 99.9 | 39.0 |
| 1 2 −1 | 3.0737 | 29.03 | 2 | 97.8 | 1.3 | 30.8 | 3.7 |
| 1 −3 1 | 3.0496 | 29.26 | 2 | 98.4 | 1.3 | 16.0 | 1.0 |
| 1 2 −2 | 2.9877 | 29.88 | 2 | 394.8 | 20.7 | 46.3 | 7.9 |
| 1 2 0 | 2.9835 | 29.92 | 2 | 394.1 | 20.5 | 45.8 | 7.7 |
| 1 −3 2 | 2.9448 | 30.33 | 2 | 101.3 | 1.3 | 16.3 | 1.0 |
| 1 −1 4 | 2.9285 | 30.50 | 2 | 169.3 | 3.6 | 26.1 | 2.4 |
| −2 2 2 | 2.9073 | 30.73 | 2 | 754.4 | 71.1 | 51.6 | 9.3 |
| 2 1 −1 | 2.8065 | 31.86 | 2 | 305.4 | 10.8 | 31.8 | 3.3 |
| 0 3 −1 | 2.7948 | 32.00 | 2 | 288.5 | 9.5 | 29.8 | 2.9 |
| 1 2 −3 | 2.7642 | 32.36 | 2 | 75.2 | 0.6 | 42.9 | 5.9 |
| 1 2 1 | 2.7576 | 32.44 | 2 | 73.8 | 0.6 | 44.6 | 6.3 |
| 2 1 0 | 2.7540 | 32.49 | 2 | 514.4 | 29.3 | 48.8 | 7.5 |
| 0 3 −2 | 2.7462 | 32.58 | 2 | 520.8 | 29.9 | 50.8 | 8.1 |
| 2 1 1 | 2.5871 | 34.65 | 2 | 247.0 | 5.9 | 38.6 | 4.2 |
| 0 3 −3 | 2.5833 | 34.70 | 2 | 253.8 | 6.2 | 37.1 | 3.8 |
| 2 1 −3 | 2.5385 | 35.33 | 2 | 248.4 | 5.7 | 29.2 | 2.3 |
| 0 3 1 | 2.5247 | 35.53 | 2 | 264.7 | 6.4 | 31.8 | 2.7 |
| 1 2 −4 | 2.4815 | 36.17 | 2 | 380.3 | 12.7 | 45.9 | 5.4 |
| 1 2 2 | 2.4743 | 36.28 | 2 | 372.3 | 12.1 | 38.2 | 3.8 |
| 1 −1 5 | 2.4111 | 37.26 | 2 | 228.6 | 4.3 | 130.8 | 41.9 |
| 2 −2 4 | 2.3897 | 37.61 | 2 | 366.2 | 10.8 | 112.3 | 30.4 |
| 2 1 2 | 2.3593 | 38.11 | 2 | 108.8 | 0.9 | 56.8 | 7.6 |
| 0 3 −4 | 2.3586 | 38.12 | 2 | 112.7 | 1.0 | 56.7 | 7.6 |
| −1 1 5 | 2.3061 | 39.03 | 2 | 32.7 | 0.1 | 57.1 | 7.4 |
| 2 1 −4 | 2.3045 | 39.06 | 2 | 515.6 | 19.7 | 76.9 | 13.3 |
| 0 3 2 | 2.2922 | 39.27 | 2 | 515.2 | 19.4 | 79.3 | 14.0 |
| 3 0 −1 | 2.2861 | 39.38 | 2 | 338.6 | 8.3 | 195.6 | 84.9 |
| 1 −4 1 | 2.2735 | 39.61 | 2 | 332.1 | 7.9 | 195.7 | 84.0 |
| 3 0 0 | 2.2667 | 39.73 | 2 | 399.0 | 11.3 | 76.4 | 12.8 |
| 3 −3 0 | 2.2659 | 39.75 | 2 | 158.5 | 1.8 | 46.3 | 4.7 |
| 3 −3 1 | 2.2571 | 39.91 | 2 | 196.4 | 2.7 | 95.1 | 19.6 |
| 1 −4 2 | 2.2562 | 39.93 | 2 | 381.0 | 10.2 | 67.4 | 9.8 |
| 3 0 −2 | 2.2320 | 40.38 | 2 | 343.2 | 8.1 | 23.6 | 1.2 |
| −2 2 4 | 2.2319 | 40.38 | 2 | 437.8 | 13.2 | 177.3 | 66.7 |
| 1 −4 0 | 2.2185 | 40.63 | 2 | 342.4 | 7.9 | 29.0 | 1.8 |
| 1 2 −5 | 2.2001 | 40.99 | 2 | 308.1 | 6.3 | 185.4 | 71.0 |
| 1 2 3 | 2.1934 | 41.12 | 2 | 309.6 | 6.3 | 184.8 | 70.1 |
| 3 −3 2 | 2.1796 | 41.39 | 2 | 88.8 | 0.5 | 30.9 | 1.9 |
| 0 3 −5 | 2.1207 | 42.60 | 2 | 263.5 | 4.2 | 40.2 | 3.1 |
| 2 1 3 | 2.1198 | 42.62 | 2 | 283.6 | 4.9 | 43.6 | 3.7 |
| 0 0 6 | 2.0939 | 43.17 | 2 | 144.4 | 1.2 | 67.1 | 8.5 |
| 2 1 −5 | 2.0668 | 43.76 | 2 | 286.1 | 4.7 | 52.3 | 5.0 |
| 0 3 3 | 2.0566 | 43.99 | 2 | 271.3 | 4.2 | 46.8 | 4.0 |
| 3 −3 3 | 2.0525 | 44.08 | 2 | 69.1 | 0.3 | 131.0 | 31.2 |
| 3 0 2 | 2.0445 | 44.27 | 2 | 315.3 | 5.6 | 33.4 | 2.0 |
| 1 −4 4 | 2.0395 | 44.38 | 2 | 306.7 | 5.2 | 31.6 | 1.8 |
| 3 0 −4 | 1.9707 | 46.02 | 2 | 322.8 | 5.3 | 36.9 | 2.3 |
| −1 4 2 | 1.9590 | 46.31 | 2 | 317.2 | 5.1 | 37.5 | 2.3 |
| 1 2 −6 | 1.9483 | 46.58 | 2 | 294.9 | 4.3 | 32.9 | 1.8 |
| 1 2 4 | 1.9425 | 46.73 | 2 | 301.8 | 4.5 | 39.4 | 2.5 |
| −3 3 3 | 1.9382 | 46.84 | 2 | 157.6 | 1.2 | 52.6 | 4.5 |
| 0 3 −6 | 1.8979 | 47.89 | 2 | 562.9 | 14.8 | 145.4 | 33.3 |
| 2 1 4 | 1.8962 | 47.94 | 2 | 553.9 | 14.3 | 144.0 | 32.6 |
| 2 1 −6 | 1.8488 | 49.25 | 2 | 67.3 | 0.2 | 101.9 | 15.6 |
| 0 3 4 | 1.8405 | 49.48 | 2 | 77.4 | 0.3 | 105.3 | 16.5 |
| 2 −2 6 | 1.8398 | 49.50 | 2 | 654.5 | 18.6 | 108.8 | 17.6 |
| 4 −1 0 | 1.8236 | 49.97 | 2 | 3.9 | 0.0 | 42.0 | 2.6 |
| 2 −5 1 | 1.8191 | 50.11 | 2 | 182.2 | 1.4 | 27.4 | 1.1 |
| 2 −5 2 | 1.8149 | 50.23 | 2 | 24.8 | 0.0 | 41.7 | 2.5 |
| −4 1 2 | 1.7961 | 50.79 | 2 | 545.7 | 12.2 | 173.0 | 42.7 |
| 2 −5 0 | 1.7860 | 51.10 | 2 | 548.8 | 12.2 | 172.8 | 42.2 |
| 4 −1 1 | 1.7816 | 51.24 | 2 | 288.1 | 3.3 | 43.2 | 2.6 |
| 2 −5 3 | 1.7744 | 51.46 | 2 | 267.6 | 2.8 | 38.2 | 2.0 |
| 1 −1 7 | 1.7654 | 51.74 | 2 | 28.8 | 0.0 | 103.5 | 14.8 |
| −4 1 3 | 1.7312 | 52.84 | 2 | 332.5 | 4.1 | 82.6 | 9.1 |
| −2 2 6 | 1.7307 | 52.86 | 2 | 651.6 | 15.9 | 110.0 | 16.2 |
| 3 0 4 | 1.7290 | 52.91 | 2 | 304.7 | 3.5 | 35.2 | 1.7 |
| 1 −4 6 | 1.7276 | 52.96 | 2 | 299.7 | 3.3 | 35.8 | 1.7 |
| −2 5 1 | 1.7214 | 53.17 | 2 | 312.9 | 3.6 | 75.6 | 7.6 |
| 4 −1 2 | 1.7097 | 53.56 | 2 | 467.2 | 7.9 | 84.0 | 9.2 |
| 2 −5 4 | 1.7041 | 53.75 | 2 | 477.5 | 8.2 | 86.8 | 9.8 |
| 4 −4 1 | 1.6996 | 53.90 | 2 | 84.1 | 0.3 | 55.6 | 4.0 |
| 4 −4 0 | 1.6995 | 53.91 | 2 | 750.3 | 20.1 | 229.3 | 68.1 |
| −4 4 1 | 1.6690 | 54.97 | 2 | 118.1 | 0.5 | 35.6 | 1.6 |
| 2 1 −7 | 1.6582 | 55.36 | 2 | 202.4 | 1.4 | 27.7 | 1.0 |
| 3 0 −6 | 1.6553 | 55.47 | 2 | 332.1 | 3.7 | 56.9 | 4.0 |
| 0 3 5 | 1.6515 | 55.61 | 2 | 224.8 | 1.7 | 37.3 | 1.7 |
| −1 4 4 | 1.6470 | 55.77 | 2 | 328.0 | 3.6 | 57.8 | 4.1 |
| −4 1 4 | 1.6441 | 55.88 | 2 | 32.9 | 0.0 | 63.2 | 4.9 |
| −2 5 2 | 1.6349 | 56.22 | 2 | 46.0 | 0.1 | 66.2 | 5.3 |
| 4 −4 3 | 1.6137 | 57.03 | 2 | 143.8 | 0.7 | 43.7 | 2.3 |
| −4 4 2 | 1.6129 | 57.06 | 2 | 222.0 | 1.5 | 18.9 | 0.4 |
| 3 −3 6 | 1.5931 | 57.83 | 2 | 174.3 | 0.9 | 34.8 | 1.4 |
| 0 0 8 | 1.5704 | 58.75 | 2 | 663.4 | 13.0 | 193.2 | 42.2 |
| 1 2 −8 | 1.5520 | 59.52 | 2 | 295.0 | 2.5 | 44.8 | 2.2 |
| 1 2 6 | 1.5478 | 59.69 | 2 | 294.3 | 2.5 | 44.2 | 2.2 |
| 4 −4 4 | 1.5394 | 60.05 | 2 | 565.0 | 8.9 | 88.0 | 8.5 |
| 2 4 −2 | 1.5368 | 60.16 | 2 | 775.8 | 16.8 | 302.8 | 100.0 |
| 0 3 −8 | 1.5319 | 60.38 | 2 | 27.4 | 0.0 | 35.1 | 1.3 |
| 4 −1 4 | 1.5177 | 61.00 | 2 | 56.1 | 0.1 | 145.8 | 22.7 |
| 2 −5 6 | 1.5148 | 61.13 | 2 | 58.5 | 0.1 | 146.0 | 22.7 |
| 3 0 −7 | 1.5115 | 61.28 | 2 | 18.0 | 0.0 | 69.9 | 5.2 |
| −1 4 5 | 1.5046 | 61.59 | 2 | 10.7 | 0.0 | 70.2 | 5.2 |
| 2 1 −8 | 1.4949 | 62.03 | 2 | 476.2 | 5.9 | 147.9 | 22.8 |
| 2 4 −4 | 1.4939 | 62.08 | 2 | 139.1 | 0.5 | 52.8 | 2.9 |
| 2 4 0 | 1.4918 | 62.18 | 2 | 145.2 | 0.5 | 48.8 | 2.5 |
| −5 2 1 | 1.4908 | 62.22 | 2 | 47.3 | 0.1 | 36.5 | 1.4 |
| 5 −2 0 | 1.4906 | 62.23 | 2 | 257.4 | 1.7 | 14.3 | 0.2 |
| 0 3 6 | 1.4894 | 62.29 | 2 | 469.2 | 5.7 | 145.8 | 22.0 |
| 3 −6 2 | 1.4841 | 62.53 | 2 | 248.5 | 1.6 | 16.5 | 0.3 |
| −5 2 2 | 1.4704 | 63.19 | 2 | 273.3 | 1.9 | 33.8 | 1.2 |
| 3 −6 0 | 1.4631 | 63.53 | 2 | 260.3 | 1.7 | 31.7 | 1.0 |
| −4 4 4 | 1.4537 | 64.00 | 2 | 551.6 | 7.4 | 70.5 | 4.9 |
| −4 1 6 | 1.4424 | 64.56 | 2 | 449.5 | 4.8 | 155.4 | 23.7 |
| −2 5 4 | 1.4353 | 64.92 | 2 | 448.7 | 4.8 | 155.7 | 23.6 |
| −5 2 3 | 1.4318 | 65.09 | 2 | 48.3 | 0.1 | 37.1 | 1.3 |
| 5 −2 2 | 1.4312 | 65.13 | 2 | 277.9 | 1.8 | 50.4 | 2.5 |
| 3 −6 4 | 1.4263 | 65.38 | 2 | 267.3 | 1.7 | 49.5 | 2.4 |
| −3 6 1 | 1.4247 | 65.46 | 2 | 36.5 | 0.0 | 43.0 | 1.8 |
| 4 −1 5 | 1.4153 | 65.95 | 2 | 280.4 | 1.8 | 103.6 | 10.2 |
| 2 −5 7 | 1.4135 | 66.04 | 2 | 256.6 | 1.5 | 90.3 | 7.8 |
| 4 2 −2 | 1.4033 | 66.59 | 2 | 147.9 | 0.5 | 46.5 | 2.0 |
| 0 6 −2 | 1.3974 | 66.90 | 2 | 133.9 | 0.4 | 46.1 | 2.0 |
| 1 −1 9 | 1.3862 | 67.52 | 2 | 8.8 | 0.0 | 60.5 | 3.4 |
| 3 0 −8 | 1.3826 | 67.71 | 2 | 239.3 | 1.2 | 41.0 | 1.5 |
| 2 4 −6 | 1.3821 | 67.74 | 2 | 547.7 | 6.5 | 94.6 | 8.2 |
| −5 2 4 | 1.3792 | 67.91 | 2 | 315.1 | 2.1 | 85.0 | 6.6 |
| 2 4 2 | 1.3788 | 67.93 | 2 | 547.0 | 6.4 | 93.8 | 8.1 |
| 5 −2 3 | 1.3784 | 67.95 | 2 | 95.1 | 0.2 | 49.2 | 2.2 |
| 4 2 0 | 1.3770 | 68.03 | 2 | 547.6 | 6.4 | 92.5 | 7.8 |
| 3 −6 5 | 1.3745 | 68.17 | 2 | 86.7 | 0.2 | 48.5 | 2.1 |
| 0 6 −4 | 1.3731 | 68.25 | 2 | 540.8 | 6.2 | 93.8 | 8.0 |
| −3 6 2 | 1.3724 | 68.29 | 2 | 299.1 | 1.9 | 77.0 | 5.4 |
| 4 2 −4 | 1.3622 | 68.87 | 2 | 517.2 | 5.6 | 49.8 | 2.2 |
| 0 6 0 | 1.3552 | 69.28 | 2 | 505.3 | 5.3 | 43.7 | 1.7 |
| −1 1 9 | 1.3494 | 69.62 | 2 | 172.8 | 0.6 | 136.8 | 16.6 |

### Limits

As a test, six supercells were drawn from the harmonic phonons' own distribution of displacements, with zero-point motion. This is the rms force that the harmonic constants miss in them, as a share of the whole, at the first of 100, 300 and 600 K where it passes 40%. The test's supercell is smaller than the phonons', and has harmonic constants of its own. A large share need not shift an element's mean frequency much.

| T (K) | All atoms of F1 | Tl | K | Au | Ag | Zn | F |
| --- | --- | --- | --- | --- | --- | --- | --- |
| 300 | 39% | 34% | 33% | 26% | 65% | 36% | 36% |
| 600 | 56% | 54% | 44% | 35% | 80% | 48% | 54% |

Texture, absorption, anomalous scattering and diffuse scattering are left out. Each ordering is periodic, so lines that come only from its order would be weaker, broader or absent in a disordered sample. In F1 56% of the rms force at 600 K isn't harmonic, so its values at that temperature and above are rough. For Ag in F1 65% of the rms force isn't harmonic at 300 K, so that element's motion is rough from there. No separate long-range electric term is added to the phonons, so the splitting of longitudinal from transverse optical modes is missing at Γ and rough near it.

## Local structure and the atoms' vibrations of polymorph F1

The phonons here are calculated in the learned interatomic potential that was used for the structure search.

Total scattering and X-ray absorption fine structure see distances between atoms, blurred by vibration. Neighbours tend to move together, so the blur is less than their separate motions would give. For two atoms joined by the unit vector d, the mean square relative displacement is σ² = d·U₁·d + d·U₂·d − 2⟨(d·u₁)(d·u₂)⟩, where U is an atom's own mean square displacement and the last term is summed over all the phonons with their phases.

Polymorph F1's values are those of ordering F1-65 (P1, 60 atoms) alone. It stands for 100% of the weight at 300 K, which is its own and that of any other orderings that weren't calculated and are assigned to it. It is periodic, so disorder among the sites isn't included.

### Polymorph F1

The phonons are the learned potential's, from a supercell of 3120 atoms and a mesh of 8×8×4 wave vectors. Distances are those of its static structure, with no thermal expansion.

#### Near contacts

Each row is a set of contacts that symmetry makes equal, in the first shell of its two elements. Two elements are listed if their shortest distance is within 1.25 times the larger of their nearest-neighbour distances. A shell ends at the widest gap in their distances that begins within 1.35 times the shortest. σ² is in Å². The last column is the share of the two atoms' separate motion at 300 K that their moving together removes.

| Pair | Length (Å) | In the primitive cell | σ² at 20 K | σ² at 100 K | σ² at 200 K | σ² at 300 K | σ² at 450 K | σ² at 600 K | Correlation |
| --- | --- | --- | --- | --- | --- | --- | --- | --- | --- |
| K–F | 2.632 | 1 | 0.0061 | 0.0073 | 0.0107 | 0.0149 | 0.0215 | 0.0282 | 50% |
| K–F | 2.634 | 1 | 0.0054 | 0.0066 | 0.0096 | 0.0132 | 0.0190 | 0.0249 | 42% |
| K–F | 2.640 | 1 | 0.0055 | 0.0067 | 0.0099 | 0.0136 | 0.0196 | 0.0257 | 42% |
| K–F | 2.641 | 1 | 0.0061 | 0.0074 | 0.0111 | 0.0154 | 0.0223 | 0.0293 | 49% |
| K–F | 2.645 | 1 | 0.0062 | 0.0075 | 0.0112 | 0.0155 | 0.0225 | 0.0296 | 49% |
| K–F | 2.647 | 1 | 0.0055 | 0.0067 | 0.0098 | 0.0135 | 0.0194 | 0.0255 | 40% |
| K–F | 2.649 | 1 | 0.0062 | 0.0075 | 0.0113 | 0.0157 | 0.0227 | 0.0298 | 48% |
| K–F | 2.653 | 1 | 0.0056 | 0.0069 | 0.0101 | 0.0140 | 0.0201 | 0.0264 | 40% |
| K–F | 3.315 | 1 | 0.0095 | 0.0147 | 0.0252 | 0.0366 | 0.0540 | 0.0716 | 7% |
| K–F | 3.386 | 1 | 0.0090 | 0.0132 | 0.0222 | 0.0320 | 0.0472 | 0.0625 | 10% |
| Zn–F | 1.961 | 1 | 0.0031 | 0.0032 | 0.0037 | 0.0046 | 0.0062 | 0.0079 | 80% |
| Zn–F | 1.972 | 1 | 0.0032 | 0.0033 | 0.0039 | 0.0049 | 0.0066 | 0.0085 | 79% |
| Zn–F | 1.975 | 1 | 0.0032 | 0.0033 | 0.0039 | 0.0049 | 0.0067 | 0.0086 | 78% |
| Zn–F | 1.976 | 1 | 0.0032 | 0.0033 | 0.0039 | 0.0049 | 0.0067 | 0.0086 | 80% |
| Zn–F | 1.985 | 1 | 0.0033 | 0.0034 | 0.0041 | 0.0052 | 0.0071 | 0.0091 | 77% |
| Zn–F | 1.994 | 1 | 0.0033 | 0.0035 | 0.0043 | 0.0054 | 0.0074 | 0.0096 | 77% |
| Zn–F | 1.996 | 1 | 0.0033 | 0.0035 | 0.0042 | 0.0053 | 0.0073 | 0.0093 | 73% |
| Zn–F | 2.002 | 1 | 0.0034 | 0.0035 | 0.0043 | 0.0055 | 0.0076 | 0.0097 | 73% |
| Zn–F | 2.003 | 1 | 0.0033 | 0.0035 | 0.0043 | 0.0055 | 0.0075 | 0.0096 | 73% |
| Zn–F | 2.006 | 1 | 0.0035 | 0.0037 | 0.0045 | 0.0058 | 0.0079 | 0.0102 | 72% |
| Zn–F | 2.010 | 1 | 0.0034 | 0.0036 | 0.0045 | 0.0057 | 0.0078 | 0.0101 | 73% |
| Zn–F | 2.011 | 1 | 0.0033 | 0.0035 | 0.0042 | 0.0054 | 0.0074 | 0.0095 | 70% |
| Zn–F | 2.014 | 1 | 0.0035 | 0.0037 | 0.0046 | 0.0059 | 0.0081 | 0.0105 | 73% |
| Zn–F | 2.015 | 1 | 0.0033 | 0.0035 | 0.0043 | 0.0055 | 0.0075 | 0.0097 | 70% |
| Zn–F | 2.017 | 1 | 0.0034 | 0.0036 | 0.0045 | 0.0058 | 0.0080 | 0.0103 | 75% |
| Zn–F | 2.017 | 1 | 0.0037 | 0.0039 | 0.0049 | 0.0064 | 0.0089 | 0.0115 | 72% |
| Zn–F | 2.018 | 1 | 0.0037 | 0.0039 | 0.0049 | 0.0063 | 0.0088 | 0.0114 | 72% |
| Zn–F | 2.020 | 1 | 0.0037 | 0.0039 | 0.0048 | 0.0063 | 0.0087 | 0.0112 | 72% |
| Zn–F | 2.021 | 1 | 0.0038 | 0.0040 | 0.0050 | 0.0065 | 0.0091 | 0.0118 | 71% |
| Zn–F | 2.022 | 1 | 0.0034 | 0.0036 | 0.0044 | 0.0056 | 0.0078 | 0.0100 | 68% |
| Zn–F | 2.022 | 1 | 0.0032 | 0.0034 | 0.0042 | 0.0054 | 0.0074 | 0.0095 | 64% |
| Zn–F | 2.023 | 1 | 0.0034 | 0.0036 | 0.0044 | 0.0056 | 0.0078 | 0.0100 | 69% |
| Zn–F | 2.023 | 1 | 0.0036 | 0.0038 | 0.0048 | 0.0062 | 0.0086 | 0.0112 | 72% |
| Zn–F | 2.025 | 1 | 0.0038 | 0.0040 | 0.0051 | 0.0066 | 0.0092 | 0.0119 | 72% |
| Zn–F | 2.025 | 1 | 0.0034 | 0.0037 | 0.0046 | 0.0059 | 0.0081 | 0.0105 | 68% |
| Zn–F | 2.028 | 1 | 0.0037 | 0.0039 | 0.0050 | 0.0065 | 0.0090 | 0.0116 | 72% |
| Zn–F | 2.029 | 1 | 0.0035 | 0.0037 | 0.0046 | 0.0060 | 0.0082 | 0.0106 | 67% |
| Zn–F | 2.029 | 1 | 0.0037 | 0.0040 | 0.0050 | 0.0065 | 0.0090 | 0.0117 | 71% |
| Zn–F | 2.029 | 1 | 0.0036 | 0.0038 | 0.0048 | 0.0062 | 0.0086 | 0.0111 | 74% |
| Zn–F | 2.029 | 1 | 0.0037 | 0.0039 | 0.0049 | 0.0064 | 0.0088 | 0.0114 | 71% |
| Zn–F | 2.030 | 1 | 0.0037 | 0.0040 | 0.0051 | 0.0066 | 0.0091 | 0.0118 | 71% |
| Zn–F | 2.032 | 1 | 0.0034 | 0.0036 | 0.0045 | 0.0058 | 0.0080 | 0.0103 | 63% |
| Zn–F | 2.033 | 1 | 0.0035 | 0.0037 | 0.0047 | 0.0060 | 0.0083 | 0.0107 | 66% |
| Zn–F | 2.033 | 1 | 0.0034 | 0.0036 | 0.0046 | 0.0059 | 0.0081 | 0.0105 | 63% |
| Zn–F | 2.034 | 1 | 0.0039 | 0.0041 | 0.0053 | 0.0069 | 0.0096 | 0.0125 | 69% |
| Zn–F | 2.035 | 1 | 0.0035 | 0.0037 | 0.0046 | 0.0059 | 0.0081 | 0.0105 | 66% |
| Zn–F | 2.035 | 1 | 0.0039 | 0.0041 | 0.0053 | 0.0069 | 0.0096 | 0.0124 | 70% |
| Zn–F | 2.035 | 1 | 0.0039 | 0.0041 | 0.0053 | 0.0070 | 0.0098 | 0.0127 | 69% |
| Zn–F | 2.035 | 1 | 0.0035 | 0.0038 | 0.0048 | 0.0062 | 0.0086 | 0.0111 | 66% |
| Zn–F | 2.036 | 1 | 0.0038 | 0.0041 | 0.0052 | 0.0068 | 0.0094 | 0.0122 | 71% |
| Zn–F | 2.036 | 1 | 0.0036 | 0.0038 | 0.0048 | 0.0062 | 0.0085 | 0.0110 | 67% |
| Zn–F | 2.037 | 1 | 0.0033 | 0.0036 | 0.0045 | 0.0059 | 0.0081 | 0.0104 | 62% |
| Zn–F | 2.038 | 1 | 0.0036 | 0.0038 | 0.0048 | 0.0062 | 0.0085 | 0.0110 | 67% |
| Zn–F | 2.038 | 1 | 0.0036 | 0.0038 | 0.0048 | 0.0061 | 0.0085 | 0.0110 | 67% |
| Zn–F | 2.038 | 1 | 0.0035 | 0.0038 | 0.0048 | 0.0062 | 0.0086 | 0.0111 | 65% |
| Zn–F | 2.040 | 1 | 0.0037 | 0.0040 | 0.0051 | 0.0066 | 0.0092 | 0.0120 | 72% |
| Zn–F | 2.040 | 1 | 0.0036 | 0.0038 | 0.0049 | 0.0063 | 0.0087 | 0.0113 | 68% |
| Zn–F | 2.041 | 1 | 0.0039 | 0.0041 | 0.0053 | 0.0070 | 0.0097 | 0.0126 | 71% |
| Zn–F | 2.042 | 1 | 0.0036 | 0.0038 | 0.0048 | 0.0063 | 0.0087 | 0.0112 | 69% |
| Zn–F | 2.042 | 1 | 0.0036 | 0.0038 | 0.0048 | 0.0062 | 0.0086 | 0.0111 | 66% |
| Zn–F | 2.042 | 1 | 0.0040 | 0.0043 | 0.0056 | 0.0073 | 0.0103 | 0.0134 | 68% |
| Zn–F | 2.043 | 1 | 0.0036 | 0.0038 | 0.0048 | 0.0063 | 0.0087 | 0.0112 | 66% |
| Zn–F | 2.043 | 1 | 0.0036 | 0.0038 | 0.0049 | 0.0063 | 0.0087 | 0.0113 | 65% |
| Zn–F | 2.044 | 1 | 0.0036 | 0.0039 | 0.0050 | 0.0064 | 0.0089 | 0.0116 | 64% |
| Zn–F | 2.044 | 1 | 0.0035 | 0.0038 | 0.0048 | 0.0062 | 0.0086 | 0.0111 | 62% |
| Zn–F | 2.044 | 1 | 0.0036 | 0.0039 | 0.0049 | 0.0063 | 0.0088 | 0.0113 | 66% |
| Zn–F | 2.045 | 1 | 0.0036 | 0.0039 | 0.0049 | 0.0064 | 0.0088 | 0.0114 | 64% |
| Zn–F | 2.048 | 1 | 0.0040 | 0.0043 | 0.0056 | 0.0074 | 0.0103 | 0.0134 | 69% |
| Zn–F | 2.051 | 1 | 0.0038 | 0.0041 | 0.0053 | 0.0069 | 0.0097 | 0.0126 | 71% |
| Zn–F | 2.051 | 1 | 0.0037 | 0.0039 | 0.0050 | 0.0065 | 0.0091 | 0.0118 | 63% |
| Zn–F | 2.056 | 1 | 0.0039 | 0.0042 | 0.0055 | 0.0072 | 0.0101 | 0.0131 | 71% |
| Zn–F | 2.057 | 1 | 0.0037 | 0.0040 | 0.0051 | 0.0067 | 0.0094 | 0.0121 | 62% |
| Zn–F | 2.058 | 1 | 0.0036 | 0.0039 | 0.0050 | 0.0065 | 0.0090 | 0.0117 | 59% |
| Zn–F | 2.059 | 1 | 0.0038 | 0.0041 | 0.0053 | 0.0069 | 0.0096 | 0.0125 | 62% |
| Zn–F | 2.059 | 1 | 0.0035 | 0.0039 | 0.0051 | 0.0067 | 0.0093 | 0.0121 | 58% |
| Zn–F | 2.060 | 1 | 0.0042 | 0.0046 | 0.0061 | 0.0081 | 0.0114 | 0.0148 | 67% |
| Zn–F | 2.062 | 1 | 0.0036 | 0.0040 | 0.0051 | 0.0067 | 0.0094 | 0.0122 | 57% |
| Zn–F | 2.064 | 1 | 0.0036 | 0.0040 | 0.0051 | 0.0067 | 0.0094 | 0.0121 | 56% |
| Zn–F | 2.070 | 1 | 0.0040 | 0.0044 | 0.0059 | 0.0078 | 0.0110 | 0.0143 | 69% |
| Zn–F | 2.071 | 1 | 0.0036 | 0.0040 | 0.0053 | 0.0070 | 0.0098 | 0.0127 | 57% |
| Zn–F | 2.073 | 1 | 0.0037 | 0.0041 | 0.0054 | 0.0071 | 0.0099 | 0.0129 | 55% |
| Zn–F | 2.093 | 1 | 0.0039 | 0.0044 | 0.0059 | 0.0078 | 0.0110 | 0.0143 | 53% |
| Ag–F | 2.337 | 1 | 0.0045 | 0.0056 | 0.0083 | 0.0115 | 0.0166 | 0.0218 | 62% |
| Ag–F | 2.355 | 1 | 0.0045 | 0.0056 | 0.0083 | 0.0115 | 0.0166 | 0.0218 | 60% |
| Ag–F | 2.377 | 1 | 0.0050 | 0.0065 | 0.0100 | 0.0141 | 0.0205 | 0.0270 | 55% |
| Ag–F | 2.399 | 1 | 0.0055 | 0.0076 | 0.0120 | 0.0170 | 0.0249 | 0.0329 | 51% |
| Ag–F | 2.402 | 1 | 0.0052 | 0.0067 | 0.0103 | 0.0145 | 0.0211 | 0.0278 | 55% |
| Ag–F | 2.404 | 1 | 0.0050 | 0.0066 | 0.0102 | 0.0143 | 0.0208 | 0.0274 | 55% |
| Ag–F | 2.420 | 1 | 0.0060 | 0.0083 | 0.0135 | 0.0193 | 0.0282 | 0.0373 | 54% |
| Ag–F | 2.450 | 1 | 0.0061 | 0.0086 | 0.0142 | 0.0203 | 0.0297 | 0.0393 | 48% |
| Ag–F | 2.466 | 1 | 0.0059 | 0.0085 | 0.0138 | 0.0197 | 0.0289 | 0.0382 | 57% |
| Ag–F | 2.481 | 1 | 0.0058 | 0.0084 | 0.0138 | 0.0198 | 0.0290 | 0.0384 | 46% |
| Ag–F | 2.497 | 1 | 0.0061 | 0.0094 | 0.0158 | 0.0227 | 0.0334 | 0.0442 | 45% |
| Ag–F | 2.508 | 1 | 0.0061 | 0.0095 | 0.0159 | 0.0229 | 0.0336 | 0.0445 | 44% |
| Ag–F | 2.528 | 1 | 0.0056 | 0.0079 | 0.0127 | 0.0182 | 0.0266 | 0.0351 | 45% |
| Ag–F | 2.538 | 1 | 0.0057 | 0.0082 | 0.0133 | 0.0189 | 0.0277 | 0.0367 | 44% |
| Ag–F | 2.548 | 1 | 0.0059 | 0.0086 | 0.0141 | 0.0202 | 0.0296 | 0.0392 | 43% |
| Ag–F | 2.565 | 1 | 0.0085 | 0.0152 | 0.0272 | 0.0397 | 0.0589 | 0.0783 | 25% |
| Ag–F | 2.566 | 1 | 0.0060 | 0.0090 | 0.0149 | 0.0214 | 0.0314 | 0.0416 | 40% |
| Ag–F | 2.567 | 1 | 0.0063 | 0.0096 | 0.0161 | 0.0232 | 0.0341 | 0.0451 | 35% |
| Ag–F | 2.575 | 1 | 0.0059 | 0.0099 | 0.0169 | 0.0243 | 0.0358 | 0.0475 | 28% |
| Ag–F | 2.577 | 1 | 0.0058 | 0.0095 | 0.0161 | 0.0231 | 0.0340 | 0.0451 | 28% |
| Ag–F | 2.577 | 1 | 0.0061 | 0.0092 | 0.0154 | 0.0222 | 0.0326 | 0.0431 | 35% |
| Ag–F | 2.580 | 1 | 0.0060 | 0.0099 | 0.0169 | 0.0245 | 0.0360 | 0.0477 | 27% |
| Ag–F | 2.589 | 1 | 0.0060 | 0.0100 | 0.0171 | 0.0247 | 0.0364 | 0.0481 | 26% |
| Ag–F | 2.596 | 1 | 0.0063 | 0.0099 | 0.0167 | 0.0241 | 0.0354 | 0.0469 | 31% |
| Ag–F | 2.605 | 1 | 0.0067 | 0.0108 | 0.0184 | 0.0266 | 0.0393 | 0.0520 | 28% |
| Ag–F | 2.632 | 1 | 0.0106 | 0.0220 | 0.0406 | 0.0599 | 0.0892 | 0.1186 | 8% |
| Ag–F | 2.636 | 1 | 0.0062 | 0.0105 | 0.0181 | 0.0262 | 0.0386 | 0.0512 | 19% |
| Ag–F | 2.640 | 1 | 0.0071 | 0.0145 | 0.0261 | 0.0382 | 0.0566 | 0.0752 | 22% |
| Ag–F | 2.653 | 1 | 0.0065 | 0.0113 | 0.0197 | 0.0286 | 0.0423 | 0.0560 | 17% |
| Ag–F | 2.663 | 1 | 0.0073 | 0.0152 | 0.0273 | 0.0401 | 0.0594 | 0.0789 | 19% |
| Ag–F | 2.672 | 1 | 0.0065 | 0.0114 | 0.0199 | 0.0289 | 0.0427 | 0.0566 | 13% |
| Ag–F | 2.676 | 1 | 0.0078 | 0.0171 | 0.0312 | 0.0459 | 0.0681 | 0.0905 | 19% |
| Ag–F | 2.678 | 1 | 0.0081 | 0.0146 | 0.0259 | 0.0379 | 0.0561 | 0.0745 | 26% |
| Ag–F | 2.681 | 1 | 0.0067 | 0.0119 | 0.0208 | 0.0303 | 0.0447 | 0.0593 | 13% |
| Ag–F | 2.692 | 1 | 0.0082 | 0.0156 | 0.0280 | 0.0410 | 0.0609 | 0.0809 | 10% |
| Ag–F | 2.709 | 1 | 0.0094 | 0.0199 | 0.0365 | 0.0537 | 0.0799 | 0.1062 | −6% |
| Ag–F | 2.718 | 1 | 0.0082 | 0.0186 | 0.0340 | 0.0501 | 0.0744 | 0.0989 | 8% |
| Ag–F | 2.724 | 1 | 0.0083 | 0.0176 | 0.0320 | 0.0470 | 0.0699 | 0.0928 | 14% |
| Ag–F | 2.744 | 1 | 0.0092 | 0.0213 | 0.0394 | 0.0581 | 0.0865 | 0.1150 | 9% |
| Ag–F | 2.766 | 1 | 0.0116 | 0.0324 | 0.0616 | 0.0914 | 0.1364 | 0.1816 | 5% |
| Ag–F | 2.793 | 1 | 0.0113 | 0.0281 | 0.0529 | 0.0783 | 0.1168 | 0.1554 | 11% |
| Ag–F | 2.869 | 1 | 0.0086 | 0.0204 | 0.0377 | 0.0556 | 0.0828 | 0.1101 | −2% |
| Ag–F | 2.876 | 1 | 0.0111 | 0.0299 | 0.0566 | 0.0840 | 0.1253 | 0.1667 | −1% |
| Ag–F | 2.885 | 1 | 0.0090 | 0.0218 | 0.0406 | 0.0599 | 0.0891 | 0.1185 | −2% |
| Ag–F | 2.914 | 1 | 0.0088 | 0.0205 | 0.0379 | 0.0559 | 0.0832 | 0.1107 | −5% |
| Ag–F | 2.954 | 1 | 0.0085 | 0.0196 | 0.0361 | 0.0532 | 0.0791 | 0.1051 | −2% |
| Au–F | 2.017 | 1 | 0.0021 | 0.0021 | 0.0023 | 0.0027 | 0.0035 | 0.0044 | 88% |
| Au–F | 2.021 | 1 | 0.0021 | 0.0022 | 0.0024 | 0.0028 | 0.0036 | 0.0046 | 87% |
| Au–F | 2.024 | 1 | 0.0021 | 0.0022 | 0.0024 | 0.0028 | 0.0036 | 0.0046 | 87% |
| Au–F | 2.025 | 1 | 0.0022 | 0.0022 | 0.0024 | 0.0029 | 0.0037 | 0.0047 | 87% |
| Au–F | 2.026 | 1 | 0.0022 | 0.0022 | 0.0024 | 0.0029 | 0.0038 | 0.0047 | 87% |
| Au–F | 2.026 | 1 | 0.0022 | 0.0022 | 0.0024 | 0.0029 | 0.0037 | 0.0047 | 87% |
| Tl–F | 2.547 | 1 | 0.0046 | 0.0060 | 0.0093 | 0.0131 | 0.0190 | 0.0250 | 59% |
| Tl–F | 2.557 | 1 | 0.0044 | 0.0059 | 0.0091 | 0.0127 | 0.0184 | 0.0243 | 55% |
| Tl–F | 2.636 | 1 | 0.0052 | 0.0074 | 0.0119 | 0.0170 | 0.0249 | 0.0328 | 51% |
| Tl–F | 2.655 | 1 | 0.0051 | 0.0074 | 0.0120 | 0.0170 | 0.0249 | 0.0329 | 48% |
| Tl–F | 2.723 | 1 | 0.0056 | 0.0083 | 0.0136 | 0.0195 | 0.0287 | 0.0379 | 44% |
| Tl–F | 2.726 | 1 | 0.0053 | 0.0077 | 0.0125 | 0.0179 | 0.0263 | 0.0347 | 41% |
| Tl–F | 2.748 | 1 | 0.0061 | 0.0094 | 0.0159 | 0.0230 | 0.0338 | 0.0448 | 41% |
| Tl–F | 2.751 | 1 | 0.0057 | 0.0090 | 0.0151 | 0.0217 | 0.0319 | 0.0422 | 38% |
| Tl–F | 2.779 | 1 | 0.0050 | 0.0081 | 0.0136 | 0.0195 | 0.0286 | 0.0378 | 30% |
| Tl–F | 2.789 | 1 | 0.0051 | 0.0083 | 0.0140 | 0.0201 | 0.0295 | 0.0390 | 29% |
| Tl–F | 2.854 | 1 | 0.0053 | 0.0090 | 0.0152 | 0.0220 | 0.0323 | 0.0428 | 22% |
| Tl–F | 2.857 | 1 | 0.0053 | 0.0088 | 0.0150 | 0.0216 | 0.0318 | 0.0420 | 25% |
| Tl–F | 2.888 | 1 | 0.0066 | 0.0109 | 0.0189 | 0.0274 | 0.0404 | 0.0536 | 32% |
| Tl–F | 2.950 | 1 | 0.0067 | 0.0130 | 0.0232 | 0.0339 | 0.0503 | 0.0667 | 18% |
| Tl–F | 2.988 | 1 | 0.0075 | 0.0135 | 0.0240 | 0.0351 | 0.0520 | 0.0691 | 20% |
| Tl–F | 3.014 | 1 | 0.0073 | 0.0156 | 0.0282 | 0.0414 | 0.0615 | 0.0817 | 13% |
| Tl–F | 3.106 | 1 | 0.0074 | 0.0156 | 0.0283 | 0.0416 | 0.0618 | 0.0821 | 14% |
| Tl–F | 3.133 | 1 | 0.0071 | 0.0145 | 0.0262 | 0.0384 | 0.0569 | 0.0756 | 9% |
| Tl–F | 3.198 | 1 | 0.0074 | 0.0127 | 0.0223 | 0.0324 | 0.0480 | 0.0637 | 16% |
| Tl–F | 3.249 | 1 | 0.0075 | 0.0132 | 0.0233 | 0.0340 | 0.0504 | 0.0669 | 13% |
| K–Ag | 3.115 | 1 | 0.0038 | 0.0055 | 0.0091 | 0.0131 | 0.0193 | 0.0256 | 49% |
| K–Ag | 3.131 | 1 | 0.0039 | 0.0055 | 0.0092 | 0.0132 | 0.0195 | 0.0258 | 48% |
| Tl–Ag | 3.035 | 1 | 0.0034 | 0.0075 | 0.0141 | 0.0209 | 0.0312 | 0.0416 | 58% |
| Tl–Ag | 3.050 | 1 | 0.0030 | 0.0062 | 0.0116 | 0.0172 | 0.0256 | 0.0341 | 53% |
| Tl–Ag | 3.135 | 1 | 0.0032 | 0.0067 | 0.0127 | 0.0188 | 0.0280 | 0.0372 | 46% |
| Tl–Ag | 3.166 | 1 | 0.0037 | 0.0090 | 0.0172 | 0.0256 | 0.0383 | 0.0510 | 47% |
| Tl–Ag | 3.407 | 1 | 0.0039 | 0.0097 | 0.0186 | 0.0276 | 0.0413 | 0.0549 | 42% |
| Tl–Ag | 3.541 | 1 | 0.0043 | 0.0117 | 0.0226 | 0.0337 | 0.0504 | 0.0671 | 34% |

Where a shell is narrow, a measurement sees its thermal σ² and the static variance of its lengths added together. By kind, and split at any gap of over 0.2 Å, these are:

| Pair | Contacts in the primitive cell | Mean length (Å) | Static variance (Å²) | Thermal σ² at 20 K (Å²) | At 300 K | Range of lengths (Å) | Range of σ² at 300 K |
| --- | --- | --- | --- | --- | --- | --- | --- |
| K–F from 2.63 Å | 8 | 2.643 | 0.0000 | 0.0058 | 0.0145 | 2.632 to 2.653 | 0.0132 to 0.0157 |
| K–F from 3.31 Å | 2 | 3.351 | 0.0013 | 0.0093 | 0.0343 | 3.315 to 3.386 | 0.0320 to 0.0366 |
| Zn–F | 72 | 2.031 | 0.0006 | 0.0036 | 0.0063 | 1.961 to 2.093 | 0.0046 to 0.0081 |
| Ag–F | 46 | 2.610 | 0.0226 | 0.0071 | 0.0344 | 2.337 to 2.954 | 0.0115 to 0.0914 |
| Au–F | 6 | 2.023 | 0.0000 | 0.0021 | 0.0028 | 2.017 to 2.026 | 0.0027 to 0.0029 |
| Tl–F | 20 | 2.857 | 0.0402 | 0.0060 | 0.0255 | 2.547 to 3.249 | 0.0127 to 0.0416 |
| K–Ag | 2 | 3.123 | 0.0001 | 0.0038 | 0.0132 | 3.115 to 3.131 | 0.0131 to 0.0132 |
| Tl–Ag from 3.04 Å | 4 | 3.096 | 0.0031 | 0.0033 | 0.0206 | 3.035 to 3.166 | 0.0172 to 0.0256 |
| Tl–Ag from 3.41 Å | 2 | 3.474 | 0.0045 | 0.0041 | 0.0307 | 3.407 to 3.541 | 0.0276 to 0.0337 |

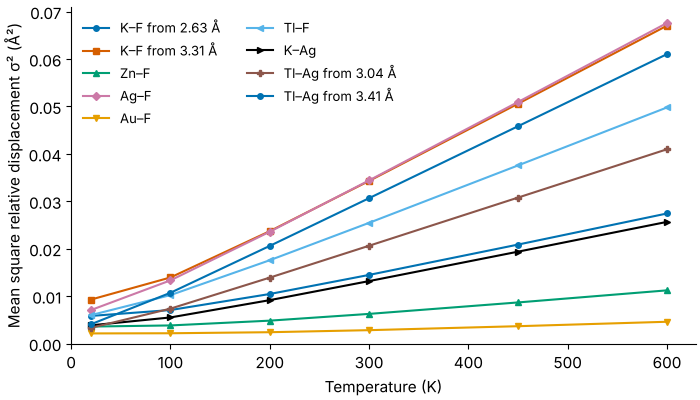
The mean σ² of each kind of near contact in F1. A stiff bond has a small value that rises slowly.

#### Pair distribution

Every pair within 13.5 Å adds a Gaussian of variance σ² at its distance. With ρᵢⱼ(r) the pairs of two elements per Å and per atom, each counted from both of its atoms, ρ the atoms per Å³ and w an element's weight, G(r) = Σ wᵢ·wⱼ·ρᵢⱼ(r)/(⟨w⟩²·r) − 4πr·ρ. Here ρ = 1/12.957. For X-rays w is taken as the atomic number, and for neutrons it is the natural element's scattering length in pymatgen's table. At 300 K, in 1/Å²:

| r (Å) | X-rays | neutrons |
| --- | --- | --- |
| 1.20 | −1.16 | −1.16 |
| 1.30 | −1.26 | −1.26 |
| 1.40 | −1.36 | −1.36 |
| 1.50 | −1.45 | −1.45 |
| 1.60 | −1.55 | −1.55 |
| 1.70 | −1.65 | −1.65 |
| 1.80 | −1.69 | −1.64 |
| 1.90 | −0.89 | −0.15 |
| 2.00 | 1.74 | 4.02 |
| 2.10 | 0.28 | 1.92 |
| 2.20 | −1.62 | −1.29 |
| 2.30 | −1.76 | −1.64 |
| 2.40 | −1.49 | −1.29 |
| 2.50 | −1.21 | −0.75 |
| 2.60 | −0.96 | 0.22 |
| 2.70 | −0.77 | 1.31 |
| 2.80 | −0.42 | 2.16 |
| 2.90 | 0.35 | 2.50 |
| 3.00 | 1.56 | 2.15 |
| 3.10 | 1.60 | 0.92 |
| 3.20 | 0.26 | −0.66 |
| 3.30 | −0.06 | −1.21 |
| 3.40 | 0.72 | −1.00 |
| 3.50 | 1.53 | −0.60 |
| 3.60 | 2.25 | 0.02 |
| 3.70 | 2.79 | 0.38 |
| 3.80 | 2.02 | −0.22 |
| 3.90 | 0.91 | −0.71 |
| 4.00 | 0.28 | −0.43 |
| 4.10 | −0.48 | −0.47 |
| 4.20 | −1.25 | −1.00 |
| 4.30 | −1.34 | −1.10 |
| 4.40 | −0.60 | −0.66 |
| 4.50 | 0.50 | −0.05 |
| 4.60 | 1.14 | 0.50 |
| 4.70 | 0.87 | 0.95 |
| 4.80 | −0.12 | 0.91 |
| 4.90 | −1.28 | 0.35 |
| 5.00 | −2.02 | 0.15 |
| 5.10 | −2.23 | 0.55 |
| 5.20 | −2.15 | 0.92 |
| 5.30 | −2.05 | 0.76 |
| 5.40 | −1.94 | 0.25 |
| 5.50 | −1.39 | 0.08 |
| 5.60 | −0.08 | 0.44 |
| 5.70 | 1.34 | 0.47 |
| 5.80 | 1.93 | −0.18 |
| 5.90 | 1.53 | −0.91 |
| 6.00 | 0.69 | −1.29 |
| 6.10 | 0.07 | −1.30 |
| 6.20 | −0.47 | −1.30 |
| 6.30 | −0.82 | −1.18 |
| 6.40 | −0.86 | −0.87 |
| 6.50 | −0.87 | −0.66 |
| 6.60 | −0.76 | −0.45 |
| 6.70 | −0.12 | 0.11 |
| 6.80 | 0.95 | 0.76 |
| 6.90 | 2.10 | 1.20 |
| 7.00 | 2.80 | 1.37 |
| 7.10 | 2.53 | 1.08 |
| 7.20 | 1.81 | 0.50 |
| 7.30 | 1.50 | 0.28 |
| 7.40 | 1.42 | 0.51 |
| 7.50 | 0.91 | 0.65 |
| 7.60 | 0.21 | 0.73 |
| 7.70 | −0.20 | 1.01 |
| 7.80 | −0.66 | 0.99 |
| 7.90 | −1.41 | 0.54 |
| 8.00 | −1.98 | 0.17 |

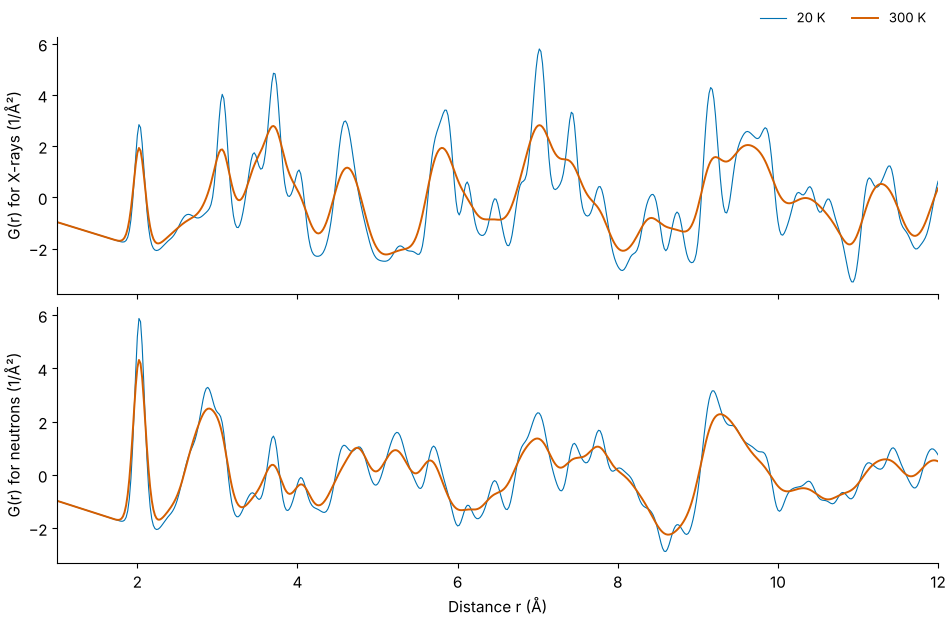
The reduced pair distribution function of F1 at 20 and 300 K, weighted for X-rays and for neutrons. The peaks' widths come from harmonic vibration alone, with no instrument's blur.

#### Kinetic energies and isotopes

An atom's kinetic energy K is half of its share of every mode's energy, and its mean force constant is its mass times its mean square angular frequency. K exceeds the classical 3kT/2 by an amount that, when hot, goes as the force constant over the mass, so among one element's sites the stiffest draws the heavy isotopes most. Modes too soft to count elsewhere are given their classical energy here. For a nominal isotope one unit heavier than the element's mean mass m, whether or not it has one, ln β = (K/kT − 3/2)/(m + 1), to first order in the mass. For the first site below at 300 K that is (44.217/25.852 − 1.5)/(19.00 + 1) = 10.52×10⁻³. Between two phases at equilibrium the difference of their 1000 ln β is the vibrational part of the fractionation, per thousand. In the heaviest elements the nucleus's size matters more.

| Element | Atoms | Nearest neighbour (Å) | K at 20 K (meV) | K at 300 K | K at 600 K | Force constant (N/m) | 1000 ln β at 300 K | At 600 K |
| --- | --- | --- | --- | --- | --- | --- | --- | --- |
| F | 1 | 2.030 | 23.845 | 44.217 | 80.363 | 85 | 10.52 | 2.71 |
| F | 1 | 2.002 | 25.647 | 44.942 | 80.744 | 97 | 11.92 | 3.08 |
| F | 1 | 2.026 | 27.729 | 46.274 | 81.480 | 120 | 14.50 | 3.79 |
| F | 1 | 1.985 | 22.996 | 43.938 | 80.219 | 81 | 9.98 | 2.57 |
| F | 1 | 2.038 | 26.613 | 45.499 | 81.045 | 107 | 13.00 | 3.37 |
| F | 1 | 2.043 | 26.034 | 45.222 | 80.898 | 102 | 12.46 | 3.23 |
| F | 1 | 1.976 | 23.522 | 44.119 | 80.313 | 84 | 10.33 | 2.67 |
| F | 1 | 2.021 | 27.793 | 46.340 | 81.518 | 121 | 14.63 | 3.83 |
| F | 1 | 2.020 | 24.754 | 44.520 | 80.520 | 90 | 11.11 | 2.87 |
| F | 1 | 2.014 | 23.809 | 44.221 | 80.366 | 86 | 10.53 | 2.72 |
| F | 1 | 2.029 | 27.065 | 45.600 | 81.096 | 108 | 13.19 | 3.42 |
| F | 1 | 2.011 | 28.154 | 46.359 | 81.513 | 121 | 14.66 | 3.83 |
| F | 1 | 2.029 | 23.699 | 44.156 | 80.330 | 84 | 10.40 | 2.68 |
| F | 1 | 2.028 | 24.518 | 44.416 | 80.465 | 89 | 10.91 | 2.81 |
| F | 1 | 2.025 | 27.991 | 46.397 | 81.546 | 122 | 14.74 | 3.86 |
| F | 1 | 1.994 | 23.269 | 44.002 | 80.250 | 82 | 10.10 | 2.61 |
| F | 1 | 2.032 | 27.148 | 45.788 | 81.203 | 111 | 13.56 | 3.53 |
| F | 1 | 2.036 | 26.945 | 45.636 | 81.119 | 109 | 13.27 | 3.45 |
| F | 1 | 1.975 | 23.658 | 44.171 | 80.342 | 85 | 10.43 | 2.69 |
| F | 1 | 2.026 | 27.498 | 46.156 | 81.416 | 118 | 14.27 | 3.73 |
| F | 1 | 2.003 | 25.632 | 44.966 | 80.758 | 98 | 11.97 | 3.10 |
| F | 1 | 2.006 | 24.032 | 44.338 | 80.428 | 87 | 10.75 | 2.78 |
| F | 1 | 2.035 | 27.306 | 45.896 | 81.261 | 113 | 13.77 | 3.58 |
| F | 1 | 2.025 | 27.581 | 45.970 | 81.298 | 114 | 13.91 | 3.62 |
| F | 1 | 2.023 | 24.003 | 44.292 | 80.402 | 87 | 10.67 | 2.75 |
| F | 1 | 1.996 | 25.884 | 45.070 | 80.814 | 99 | 12.17 | 3.15 |
| F | 1 | 2.017 | 27.915 | 46.393 | 81.548 | 122 | 14.73 | 3.86 |
| F | 1 | 1.961 | 22.696 | 44.011 | 80.264 | 83 | 10.12 | 2.62 |
| F | 1 | 2.044 | 26.171 | 45.275 | 80.926 | 103 | 12.57 | 3.26 |
| F | 1 | 2.033 | 26.952 | 45.673 | 81.141 | 109 | 13.34 | 3.47 |
| F | 1 | 1.972 | 23.650 | 44.165 | 80.338 | 85 | 10.42 | 2.69 |
| F | 1 | 2.017 | 28.365 | 46.589 | 81.649 | 125 | 15.11 | 3.96 |
| F | 1 | 2.010 | 25.567 | 44.922 | 80.734 | 97 | 11.88 | 3.07 |
| F | 1 | 2.041 | 23.218 | 43.937 | 80.214 | 81 | 9.98 | 2.57 |
| F | 1 | 2.015 | 28.401 | 46.487 | 81.583 | 123 | 14.91 | 3.89 |
| F | 1 | 2.033 | 26.921 | 45.616 | 81.108 | 108 | 13.23 | 3.44 |
| K | 1 | 2.632 | 14.974 | 40.875 | 78.617 | 66 | 2.02 | 0.51 |
| Zn | 1 | 1.985 | 18.047 | 42.184 | 79.303 | 183 | 1.98 | 0.51 |
| Zn | 1 | 1.975 | 18.010 | 42.168 | 79.295 | 182 | 1.98 | 0.51 |
| Zn | 1 | 2.010 | 17.926 | 42.137 | 79.278 | 180 | 1.96 | 0.50 |
| Zn | 1 | 2.002 | 17.760 | 42.063 | 79.239 | 176 | 1.91 | 0.49 |
| Zn | 1 | 1.994 | 18.005 | 42.167 | 79.294 | 182 | 1.97 | 0.51 |
| Zn | 1 | 1.972 | 18.011 | 42.179 | 79.301 | 182 | 1.98 | 0.51 |
| Zn | 1 | 2.003 | 17.991 | 42.167 | 79.294 | 182 | 1.97 | 0.51 |
| Zn | 1 | 1.996 | 17.780 | 42.100 | 79.260 | 178 | 1.94 | 0.50 |
| Zn | 1 | 1.961 | 18.034 | 42.208 | 79.317 | 184 | 2.00 | 0.51 |
| Zn | 1 | 1.976 | 17.954 | 42.166 | 79.294 | 182 | 1.97 | 0.51 |
| Zn | 1 | 2.017 | 17.550 | 41.989 | 79.200 | 172 | 1.87 | 0.48 |
| Zn | 1 | 2.014 | 17.989 | 42.160 | 79.289 | 181 | 1.97 | 0.51 |
| Ag | 1 | 2.404 | 7.059 | 39.311 | 77.824 | 46 | 0.19 | 0.05 |
| Ag | 1 | 2.337 | 6.817 | 39.331 | 77.835 | 48 | 0.20 | 0.05 |
| Ag | 1 | 2.548 | 6.971 | 39.261 | 77.799 | 42 | 0.17 | 0.04 |
| Ag | 1 | 2.355 | 7.096 | 39.341 | 77.840 | 49 | 0.20 | 0.05 |
| Ag | 1 | 2.377 | 6.898 | 39.309 | 77.824 | 46 | 0.19 | 0.05 |
| Ag | 1 | 2.528 | 7.155 | 39.286 | 77.811 | 44 | 0.18 | 0.05 |
| Au | 1 | 2.025 | 8.390 | 39.941 | 78.163 | 193 | 0.23 | 0.06 |
| Au | 1 | 2.017 | 8.366 | 39.963 | 78.175 | 197 | 0.23 | 0.06 |
| Au | 1 | 2.021 | 8.433 | 39.956 | 78.171 | 195 | 0.23 | 0.06 |
| Tl | 1 | 2.547 | 5.529 | 39.096 | 77.716 | 52 | 0.06 | 0.02 |
| Tl | 1 | 2.557 | 6.025 | 39.144 | 77.740 | 60 | 0.07 | 0.02 |

### Limits

As a test, six supercells were drawn from the harmonic phonons' own distribution of displacements, with zero-point motion. This is the rms force that the harmonic constants miss in them, as a share of the whole, at the first of 100, 300 and 600 K where it passes 40%. The test's supercell is smaller than the phonons', and has harmonic constants of its own. A large share need not shift an element's mean frequency much.

| T (K) | All atoms of F1 | Tl | K | Au | Ag | Zn | F |
| --- | --- | --- | --- | --- | --- | --- | --- |
| 300 | 39% | 34% | 33% | 26% | 65% | 36% | 36% |
| 600 | 56% | 54% | 44% | 35% | 80% | 48% | 54% |

The motion is harmonic, so the peaks are symmetric. These values have no error bar of their own. In F1 56% of the rms force at 600 K isn't harmonic, so its values at that temperature and above are rough. For Ag in F1 65% of the rms force isn't harmonic at 300 K, so that element's motion is rough from there. No separate long-range electric term is added to the phonons, so the splitting of longitudinal from transverse optical modes is missing at Γ and rough near it.

## Optical properties of KTl2Zn12Ag6Au3F36 in polymorph F1

Values are for ordering F1-65 (P1) alone. It stands for 100% of this polymorph's weight at 300 K, which includes any orderings that have no DFT of their own.

#### Set-up

The cell has 60 atoms, and these vectors in Å, which fix the axes x, y and z and all fractional coordinates: a₁ = (7.4510, 0.0017, 0.0262); a₂ = (-3.6537, 8.3323, 0.0527); a₃ = (-0.4537, -3.3103, 12.4559). The ground state is that of r²SCAN+rVV10 in VASP, at 600 eV on a 3×2×2 mesh, with 606 valence electrons.

```
       N       E                     dE             d eps       ncg     rms          rms(c)
DAV:   1    -0.702909832105E+03   -0.70291E+03   -0.15084E+01  9528   0.252E+01    0.702E+00
DAV:   2    -0.702449226437E+03    0.46061E+00   -0.22908E+00  8936   0.252E+01    0.478E+00
DAV:   3    -0.702434654743E+03    0.14572E-01   -0.49986E-01  9872   0.116E+01    0.259E+00
DAV:   4    -0.702430681037E+03    0.39737E-02   -0.10043E-01  9296   0.647E+00    0.437E-01
DAV:   5    -0.702429674173E+03    0.10069E-02   -0.16892E-02  8968   0.302E+00    0.983E-02
DAV:   6    -0.702430422381E+03   -0.74821E-03   -0.67574E-03  9024   0.536E-01    0.905E-02
DAV:   7    -0.702430545665E+03   -0.12328E-03   -0.10122E-03  6624   0.347E-01    0.612E-02
DAV:   8    -0.702430587381E+03   -0.41716E-04   -0.31000E-04  5952   0.523E-01    0.195E-02
DAV:   9    -0.702430581115E+03    0.62661E-05   -0.15880E-04  6704   0.178E-01
   1 F= -.70243058E+03 E0= -.70243058E+03  d E =-.416812E-85
```

Its density was then held while many empty bands were found on other meshes. ε₂ is the sum of the squared dipoles of all the vertical transitions at each energy, broadened by Gaussians of 0.1 eV, since tetrahedra need too much memory in so large a cell. This treats electrons and holes as independent, so it has no excitons, no local fields and no transitions that need a phonon. These are the optical run's main settings.

```
ENCUT = 600
NBANDS = 525
ISMEAR = 0
SIGMA = 0.1
METAGGA = R2SCAN
LUSE_VDW = True
BPARAM = 11.95
CPARAM = 0.0093
ICHARG = 11
LOPTICS = True
OMEGAMAX = 120
NEDOS = 12001
CSHIFT = 1e-06
```

#### Convergence

Both meshes are moved off Γ by half a step, along each axis that has more than one point. A point that lies right on a light band's edge gives that edge too much weight. Here the edge isn't at Γ, so the mesh whose least direct gap is nearer the true one may overshoot, and the other fall short.

On the 2×2×1 mesh VASP's real part begins with the static tensor:

```
  frequency dependent      REAL DIELECTRIC FUNCTION (independent particle, no local field effects) density-density
     E(ev)        X           Y           Z
    0.000000    3.020361    3.332454    2.829234
```

On the 3×3×2 mesh VASP's real part begins with the static tensor:

```
  frequency dependent      REAL DIELECTRIC FUNCTION (independent particle, no local field effects) density-density
     E(ev)        X           Y           Z
    0.000000    3.013976    3.352408    2.844255
```

| Mesh | Distinct points | Bands | Complete to (eV) | Least direct gap (eV) | ε₁(0) along x | Along y | Along z | Mean |
| --- | --- | --- | --- | --- | --- | --- | --- | --- |
| 2×2×1 | 2 | 528 | 25.69 | 1.637 | 3.020 | 3.332 | 2.829 | 3.060 |
| 3×3×2 | 9 | 528 | 25.68 | 1.623 | 3.014 | 3.352 | 2.844 | 3.070 |

A run is complete up to its top band's lowest level, measured from the valence top. VASP rounds the number of bands up to suit its processors, so two meshes can have unlike numbers. The finer mesh is the one used from here on. As a check, the static limit was also summed directly from the dipoles at the mesh's points, as ε = 1 + (8π e²/V) Σ w r²/ΔE, where r² is the squared dipole as a mean over x, y and z, with e² = 14.400 eV Å, V = 775.12 Å³ and w each point's weight with its spins. That gives 3.070, against 3.070 from VASP. Up to 23 eV, where both runs are complete, this sum is 2.925 on the coarser mesh and 2.935 on the finer. The table shows how this sum and the oscillator strengths build up with the transitions' energy.

| Up to (eV) | ε₁(0) so far | Electrons' worth of strength |
| --- | --- | --- |
| 2 | 1.000 | 0.00 |
| 3 | 1.009 | 0.04 |
| 4 | 1.240 | 1.89 |
| 5 | 1.387 | 3.57 |
| 6 | 1.567 | 6.66 |
| 7 | 1.735 | 10.63 |
| 8 | 1.898 | 15.82 |
| 9 | 2.035 | 21.38 |
| 10 | 2.161 | 27.73 |
| 12 | 2.360 | 41.14 |
| 14 | 2.514 | 55.72 |
| 16 | 2.640 | 71.64 |
| 18 | 2.749 | 89.21 |
| 20 | 2.836 | 106.83 |
| 22 | 2.905 | 123.92 |
| 24 | 2.964 | 141.62 |
| 26 | 3.009 | 157.25 |
| 28 | 3.038 | 169.02 |
| 30 | 3.052 | 175.84 |
| all | 3.070 | 192.23 |

A complete set of bands would give about the cell's 606 electrons, so 414 are missing, all in transitions above 25.68 eV. One electron's strength at the energy ΔE adds (4π e² ħ²/mV)/ΔE² = 1.78 eV²/ΔE² to the static permittivity. So the permittivity here is too low, by at most 414 × 1.78/25.68² = 1.12, and by less as far as those transitions lie higher.

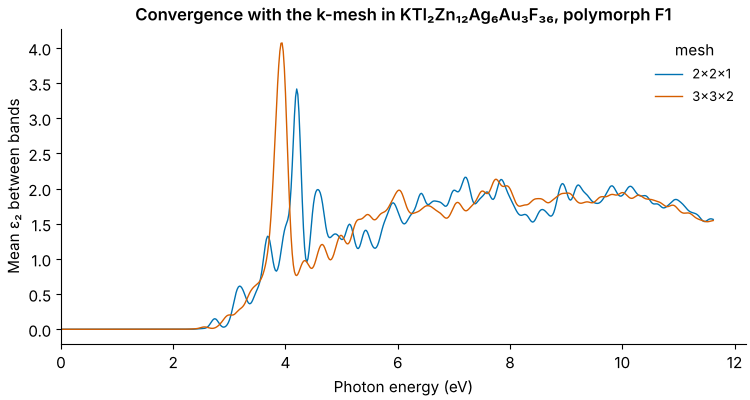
The mean ε₂ of transitions between bands on each k-mesh, as calculated, with no shift and no further smoothing.

#### The gap

The band edges were sought on the finer mesh and in a further run at the held density, at Γ and at the band edges' own points. These are VASP's levels in eV round the gap, where the edges and the least direct gap lie.

```
 k-point     2 :       0.5000    0.0000    0.0000
  band No.  band energies     occupation
    302       1.9271      2.00000
    303       3.0608      2.00000
    304       5.0009      0.00000
    305       5.3356      0.00000
 k-point     3 :       0.0000    0.0000    0.0000
  band No.  band energies     occupation
    302       2.0366      2.00000
    303       2.1270      2.00000
    304       4.3625      0.00000
    305       5.4405      0.00000
 k-point     1 :      -0.1667   -0.1667    0.2500
  band No.  band energies     occupation
    302       1.9955      2.00000
    303       2.9116      2.00000
    304       4.5346      0.00000
    305       5.1527      0.00000
```

So r²SCAN+rVV10 has the valence top at (0.5, 0, 0) and the conduction bottom at Γ, and its gap is 4.3625 − 3.0608 = 1.302 eV. The least direct gap is 1.623 eV, at (-0.167, -0.167, 0.25).

A semilocal functional tends to make gaps too narrow, so the levels were calculated again in the hybrid HSE06. A gap needs fewer k-points than a spectrum does. It was run at 500 eV on a 2×2×1 mesh, with the band edges' own points added at no weight where the mesh lacks them. r²SCAN was run first with the same settings and no rVV10, to give the starting orbitals and a gap to compare with.

```
 k-point     2 :       0.5000    0.0000    0.0000
  band No.  band energies     occupation
    302       1.9369      2.00000
    303       3.0778      2.00000
    304       5.0515      0.00000
    305       5.3808      0.00000
 k-point     1 :       0.0000    0.0000    0.0000
  band No.  band energies     occupation
    302       2.0589      2.00000
    303       2.1496      2.00000
    304       4.4134      0.00000
    305       5.4902      0.00000
 k-point     3 :       0.0000    0.5000    0.0000
  band No.  band energies     occupation
    302       1.9580      2.00000
    303       3.0735      2.00000
    304       4.6863      0.00000
    305       5.0117      0.00000
```

Its gap is 4.4134 − 3.0778 = 1.336 eV, and its least direct gap among these few points 1.613 eV. The hybrid then took these settings and cycles.

```
ENCUT = 500
NBANDS = 320
GGA = PE
LHFCALC = True
HFSCREEN = 0.20787
PRECFOCK = Fast
```

```
       N       E                     dE             d eps       ncg     rms          rms(c)
DAV:   1    -0.255915904576E+03   -0.25592E+03   -0.49271E+00  4712   0.566E+01    0.922E+00
DAV:   2    -0.256106344004E+03   -0.19044E+00   -0.18169E+00  4352   0.605E+00    0.721E+00
DAV:   3    -0.256107801722E+03   -0.14577E-02   -0.11317E-01  4736   0.278E+00    0.537E+00
DAV:   4    -0.256104874956E+03    0.29268E-02   -0.18411E-02  3888   0.151E+00    0.389E+00
DAV:   5    -0.256103722813E+03    0.11521E-02   -0.27320E-03  1552   0.597E-01    0.282E+00
DAV:   6    -0.256103313009E+03    0.40980E-03   -0.20792E-03  1576   0.276E-01    0.218E+00
DAV:   7    -0.256103188362E+03    0.12465E-03   -0.13522E-03  1488   0.209E-01
   1 F= -.25610319E+03 E0= -.25610319E+03  d E =-.589305E-84
```

These are its levels at every point that was run.

```
 k-point     1 :       0.0000    0.0000    0.0000
  band No.  band energies     occupation
    302       1.4818      2.00000
    303       1.5462      2.00000
    304       4.8528      0.00000
    305       5.9429      0.00000
 k-point     2 :       0.5000    0.0000    0.0000
  band No.  band energies     occupation
    302       1.3061      2.00000
    303       2.5712      2.00000
    304       5.4789      0.00000
    305       5.8870      0.00000
 k-point     3 :       0.0000    0.5000    0.0000
  band No.  band energies     occupation
    302       1.4533      2.00000
    303       2.5616      2.00000
    304       5.0919      0.00000
    305       5.4686      0.00000
 k-point     4 :       0.5000    0.5000    0.0000
  band No.  band energies     occupation
    302       1.5018      2.00000
    303       1.5611      2.00000
    304       5.8116      0.00000
    305       5.9030      0.00000
```

The valence top lies at (0.5, 0, 0) and the conduction bottom at Γ, so the gap is 4.8528 − 2.5712 = 2.282 eV. Among these points the least direct gap is 2.530 eV, at (0, 0.5, 0). At the same settings the hybrid thus changes the gap by +0.946 eV. Those settings, with no rVV10, a lower cutoff and fewer points, take the gap from r²SCAN+rVV10's 1.302 to 1.336 eV, which no error bar here covers. Against the gap of the spectrum's own bands, HSE06's lies 2.2816 − 1.3017 = 0.9799 eV higher. Moving all their empty levels up by that puts their least direct gap at 1.623 + 0.980 = 2.60 eV.

For an error bar both were run again on a 1×1×1 mesh. First r²SCAN, then HSE06:

```
 k-point     2 :       0.5000    0.0000    0.0000
  band No.  band energies     occupation
    302       1.9158      2.00000
    303       3.0781      0.00000
    304       5.0437      0.00000
    305       5.3736      0.00000
 k-point     1 :       0.0000    0.0000    0.0000
  band No.  band energies     occupation
    302       2.0572      2.00000
    303       2.1570      2.00000
    304       4.4056      0.00000
    305       5.4826      0.00000
```

```
 k-point     2 :       0.5000    0.0000    0.0000
  band No.  band energies     occupation
    302       1.3258      2.00000
    303       2.6404      0.00000
    304       5.4638      0.00000
    305       5.8858      0.00000
 k-point     1 :       0.0000    0.0000    0.0000
  band No.  band energies     occupation
    302       1.4399      2.00000
    303       1.5393      2.00000
    304       4.8657      0.00000
    305       5.9486      0.00000
```

Filled bands are counted from the number of electrons, so the lower half of each point's levels is filled. VASP prints other occupations for some, since it smears them, and points of no weight don't set its Fermi level.

Here the gaps are 4.4056 − 3.0781 = 1.327 eV and 4.8657 − 2.6404 = 2.225 eV, so the hybrid's change is +0.898 eV. HSE06's gaps on the two meshes differ by |2.2816 − 2.2253| = 0.0563 eV.

Heavy atoms' orbitals make up part of the band edges, so r²SCAN was also run with spinors and spin–orbit coupling, self-consistently on a 2×2×1 mesh with the band edges' own points added. Without the coupling it gave edges that are already printed above. These are the edges with it, where each level holds one electron.

```
 k-point     2 :       0.5000    0.0000    0.0000
  band No.  band energies     occupation
    603       2.0010      1.00000
    604       2.0010      1.00000
    605       3.1664      1.00000
    606       3.1664      1.00000
    607       5.0416      0.00000
    608       5.0416      0.00000
    609       5.3732      0.00000
    610       5.3732      0.00000
 k-point     1 :       0.0000    0.0000    0.0000
  band No.  band energies     occupation
    603       2.2188      1.00000
    604       2.2188      1.00000
    605       2.2993      1.00000
    606       2.2993      1.00000
    607       4.4226      0.00000
    608       4.4226      0.00000
    609       5.4810      0.00000
    610       5.4810      0.00000
```

The gap goes from 4.4134 − 3.0778 = 1.336 eV to 4.4226 − 3.1664 = 1.256 eV, a change of -0.079 eV. Added to HSE06's gap, that gives 2.20 eV. The spectrum below leaves the coupling out.

#### Which transitions are allowed

A transition's oscillator strength along an axis is f = ΔE |r|² / (ħ²/2m), with r the dipole between its two states, read from VASP's file WAVEDER. It is added up over degenerate levels, for one spin. ħ²/2m is 3.810 eV Å². Here and below, physical constants are CODATA's. V1 is the highest filled band and C1 the lowest empty one. Here a transition counts as allowed if f reaches 0.05 along some axis, as forbidden if it stays under 0.001, and as weak in between. These are the lowest at the points of the further run, among those from at most the 11 highest filled bands to at most the 7 lowest empty ones, with r²SCAN+rVV10's own energies.

At (-0.167, -0.167, 0.25):

| ΔE (eV) | From | To | r² along x, y, z (Å²) | f along x | f along y | f along z | Kind |
| --- | --- | --- | --- | --- | --- | --- | --- |
| 1.623 | V1 (Au d 80% and F p 14%) | C1 (Au d 25%, F p 22%, Zn s 14%, F s 12% and Ag s 12%) | 0.0000, 0.0004, 0.0000 | 0.0000 | 0.0002 | 0.0000 | forbidden |
| 2.241 | V1 (Au d 80% and F p 14%) | C2 (F p 33%, Ag s 22% and Au d 11%) | 0.0000, 0.0010, 0.0000 | 0.0000 | 0.0006 | 0.0000 | forbidden |
| 2.539 | V2 (Ag d 36%, Tl s 33% and F p 29%) | C1 (Au d 25%, F p 22%, Zn s 14%, F s 12% and Ag s 12%) | 0.0321, 0.0261, 0.0021 | 0.0214 | 0.0174 | 0.0014 | weak |
| 2.707 | V1 (Au d 80% and F p 14%) | C3 (Au d 33%, F p 32% and Au s 18%) | 0.0001, 0.0000, 0.0000 | 0.0000 | 0.0000 | 0.0000 | forbidden |
| 2.844 | V3 (Ag d 68% and F p 23%) | C1 (Au d 25%, F p 22%, Zn s 14%, F s 12% and Ag s 12%) | 0.0010, 0.0020, 0.0065 | 0.0008 | 0.0015 | 0.0048 | weak |
| 2.872 | V4 (Au d 58%, F p 19% and Ag d 14%) | C1 (Au d 25%, F p 22%, Zn s 14%, F s 12% and Ag s 12%) | 0.0011, 0.0019, 0.0016 | 0.0008 | 0.0014 | 0.0012 | weak |
| 2.909 | V5 (Au d 51%, F p 22% and Ag d 18%) | C1 (Au d 25%, F p 22%, Zn s 14%, F s 12% and Ag s 12%) | 0.0040, 0.0001, 0.0059 | 0.0031 | 0.0000 | 0.0045 | weak |
| 2.953 | V6 (Au d 43%, Ag d 34% and F p 21%) | C1 (Au d 25%, F p 22%, Zn s 14%, F s 12% and Ag s 12%) | 0.0031, 0.0043, 0.0003 | 0.0024 | 0.0033 | 0.0003 | weak |
| 2.981 | V7 (Ag d 48%, Au d 24% and F p 21%) | C1 (Au d 25%, F p 22%, Zn s 14%, F s 12% and Ag s 12%) | 0.0113, 0.0065, 0.0002 | 0.0088 | 0.0051 | 0.0002 | weak |
| 3.018 | V8 (Au d 47%, Ag d 32% and F p 18%) | C1 (Au d 25%, F p 22%, Zn s 14%, F s 12% and Ag s 12%) | 0.0037, 0.0037, 0.0024 | 0.0029 | 0.0030 | 0.0019 | weak |
| 3.066 | V9 (Ag d 55%, Au d 22% and F p 19%) | C1 (Au d 25%, F p 22%, Zn s 14%, F s 12% and Ag s 12%) | 0.0005, 0.0012, 0.0010 | 0.0004 | 0.0009 | 0.0008 | forbidden |
| 3.113 | V10 (Ag d 51%, F p 22% and Au d 18%) | C1 (Au d 25%, F p 22%, Zn s 14%, F s 12% and Ag s 12%) | 0.0086, 0.0074, 0.0032 | 0.0070 | 0.0061 | 0.0026 | weak |

At (0.5, 0, 0):

| ΔE (eV) | From | To | r² along x, y, z (Å²) | f along x | f along y | f along z | Kind |
| --- | --- | --- | --- | --- | --- | --- | --- |
| 1.940 | V1 (Au d 81% and F p 15%) | C1 (F p 28%, Ag s 16%, Au d 16%, F s 11% and Zn s 11%) | 0.0001, 0.0000, 0.0001 | 0.0001 | 0.0000 | 0.0001 | forbidden |
| 2.275 | V1 (Au d 81% and F p 15%) | C2 (Au d 32%, F p 30% and Au s 15%) | 0.0002, 0.0002, 0.0000 | 0.0001 | 0.0001 | 0.0000 | forbidden |
| 2.440 | V1 (Au d 81% and F p 15%) | C3 (F p 35%, Ag s 18% and Au d 17%) | 0.0000, 0.0000, 0.0000 | 0.0000 | 0.0000 | 0.0000 | forbidden |
| 2.766 | V1 (Au d 81% and F p 15%) | C4 (F p 36%, Ag s 24% and Tl p 12%) | 0.0000, 0.0000, 0.0000 | 0.0000 | 0.0000 | 0.0000 | forbidden |
| 3.074 | V2 (Ag d 47%, F p 26% and Tl s 24%) | C1 (F p 28%, Ag s 16%, Au d 16%, F s 11% and Zn s 11%) | 0.0078, 0.0003, 0.0000 | 0.0063 | 0.0002 | 0.0000 | weak |
| 3.220 | V3 (Ag d 71% and F p 26%) | C1 (F p 28%, Ag s 16%, Au d 16%, F s 11% and Zn s 11%) | 0.0001, 0.0030, 0.0000 | 0.0001 | 0.0026 | 0.0000 | weak |
| 3.322 | V1 (Au d 81% and F p 15%) | C5 (F p 34%, Ag s 20%, Au d 15% and Au s 11%) | 0.0001, 0.0007, 0.0000 | 0.0001 | 0.0006 | 0.0000 | forbidden |
| 3.364 | V4 (Au d 60%, F p 19% and Ag d 14%) | C1 (F p 28%, Ag s 16%, Au d 16%, F s 11% and Zn s 11%) | 0.0080, 0.0007, 0.0008 | 0.0070 | 0.0006 | 0.0007 | weak |
| 3.377 | V5 (Ag d 38%, F p 29%, Au d 17% and Tl s 11%) | C1 (F p 28%, Ag s 16%, Au d 16%, F s 11% and Zn s 11%) | 0.0885, 0.0618, 0.0037 | 0.0785 | 0.0548 | 0.0032 | allowed |
| 3.409 | V2 (Ag d 47%, F p 26% and Tl s 24%) | C2 (Au d 32%, F p 30% and Au s 15%) | 0.0042, 0.0434, 0.0012 | 0.0038 | 0.0389 | 0.0010 | weak |
| 3.443 | V6 (Au d 51%, F p 20% and Ag d 20%) | C1 (F p 28%, Ag s 16%, Au d 16%, F s 11% and Zn s 11%) | 0.1438, 0.0135, 0.0227 | 0.1300 | 0.0122 | 0.0205 | allowed |
| 3.471 | V7 (Au d 72% and F p 15%) | C1 (F p 28%, Ag s 16%, Au d 16%, F s 11% and Zn s 11%) | 0.0254, 0.0010, 0.0033 | 0.0232 | 0.0009 | 0.0030 | weak |

At Γ:

| ΔE (eV) | From | To | r² along x, y, z (Å²) | f along x | f along y | f along z | Kind |
| --- | --- | --- | --- | --- | --- | --- | --- |
| 2.236 | V1 (Au d 68% and F p 16%) | C1 (Au d 28%, F p 18%, Zn s 16%, F s 13% and Ag s 10%) | 0.0005, 0.0045, 0.0007 | 0.0003 | 0.0026 | 0.0004 | weak |
| 2.326 | V2 (Au d 67% and F p 17%) | C1 (Au d 28%, F p 18%, Zn s 16%, F s 13% and Ag s 10%) | 0.0003, 0.0001, 0.0004 | 0.0002 | 0.0001 | 0.0002 | forbidden |
| 2.382 | V3 (Tl s 35%, F p 32% and Ag d 30%) | C1 (Au d 28%, F p 18%, Zn s 16%, F s 13% and Ag s 10%) | 0.0157, 0.0140, 0.0000 | 0.0098 | 0.0088 | 0.0000 | weak |
| 2.660 | V4 (Ag d 71% and F p 24%) | C1 (Au d 28%, F p 18%, Zn s 16%, F s 13% and Ag s 10%) | 0.0019, 0.0001, 0.0000 | 0.0014 | 0.0001 | 0.0000 | weak |
| 2.726 | V5 (Au d 46%, Ag d 32% and F p 20%) | C1 (Au d 28%, F p 18%, Zn s 16%, F s 13% and Ag s 10%) | 0.0001, 0.0000, 0.0002 | 0.0001 | 0.0000 | 0.0001 | forbidden |
| 2.761 | V6 (Au d 50%, F p 22% and Ag d 20%) | C1 (Au d 28%, F p 18%, Zn s 16%, F s 13% and Ag s 10%) | 0.0001, 0.0001, 0.0004 | 0.0001 | 0.0001 | 0.0003 | forbidden |
| 2.826 | V7 (Ag d 40%, Au d 26% and F p 23%) | C1 (Au d 28%, F p 18%, Zn s 16%, F s 13% and Ag s 10%) | 0.0004, 0.0007, 0.0001 | 0.0003 | 0.0005 | 0.0001 | forbidden |
| 2.880 | V8 (Ag d 53%, Au d 22% and F p 21%) | C1 (Au d 28%, F p 18%, Zn s 16%, F s 13% and Ag s 10%) | 0.0003, 0.0000, 0.0000 | 0.0002 | 0.0000 | 0.0000 | forbidden |
| 2.912 | V9 (Ag d 70% and F p 19%) | C1 (Au d 28%, F p 18%, Zn s 16%, F s 13% and Ag s 10%) | 0.0000, 0.0024, 0.0001 | 0.0000 | 0.0019 | 0.0001 | weak |
| 2.939 | V10 (Ag d 54%, F p 23% and Au d 15%) | C1 (Au d 28%, F p 18%, Zn s 16%, F s 13% and Ag s 10%) | 0.0000, 0.0005, 0.0001 | 0.0000 | 0.0004 | 0.0001 | forbidden |
| 2.958 | V11 (Ag d 57%, F p 20% and Au d 19%) | C1 (Au d 28%, F p 18%, Zn s 16%, F s 13% and Ag s 10%) | 0.0001, 0.0000, 0.0000 | 0.0001 | 0.0000 | 0.0000 | forbidden |
| 3.314 | V1 (Au d 68% and F p 16%) | C2 (F p 33% and Ag s 26%) | 0.0005, 0.0060, 0.0001 | 0.0004 | 0.0053 | 0.0001 | weak |

The lowest transition, at (-0.167, -0.167, 0.25), goes from Au d 80% and F p 14% to Au d 25%, F p 22%, Zn s 14%, F s 12% and Ag s 12%. It is forbidden. The lowest allowed one at the points listed lies 1.534 eV higher, at (-0.167, -0.167, 0.25).

#### The spectrum

These are rows of VASP's imaginary part, every 0.1 eV and then every 0.5, on the 3×3×2 mesh, from just under the gap, before any shift.

```
  frequency dependent IMAGINARY DIELECTRIC FUNCTION (independent particle, no local field effects) density-density
     E(ev)      X         Y         Z
    1.400000    0.000000    0.000003    0.000000
    1.500000    0.000006    0.000141    0.000012
    1.600000    0.000037    0.001141    0.000112
    1.700000    0.000057    0.001819    0.000248
    1.800000    0.000053    0.000991    0.000327
    1.900000    0.000042    0.000422    0.000184
    2.000000    0.000191    0.000794    0.000057
    2.100000    0.000404    0.002016    0.000113
    2.200000    0.000419    0.003235    0.000175
    2.300000    0.000570    0.007686    0.000575
    2.400000    0.006433    0.014758    0.001458
    2.500000    0.036723    0.034462    0.005865
    2.600000    0.041112    0.036791    0.007953
    2.700000    0.020276    0.014854    0.003524
    2.800000    0.077127    0.045545    0.022929
    2.900000    0.202009    0.117365    0.087555
    3.000000    0.282412    0.218099    0.114872
    3.100000    0.269161    0.284486    0.112754
    3.200000    0.287625    0.463628    0.144012
    3.300000    0.241543    0.769613    0.212791
    3.400000    0.347394    1.012330    0.302996
    3.500000    0.569734    0.956382    0.418713
    3.600000    0.649679    1.226406    0.492627
    3.700000    0.896988    2.321432    0.446180
    3.800000    1.653660    5.347347    0.426687
    3.900000    2.530250    9.100156    0.364234
    4.000000    1.963814    7.711971    0.292462
    4.100000    0.871679    2.749867    0.295457
    4.200000    0.691180    1.227167    0.335328
    4.300000    1.085882    1.388540    0.347552
    4.400000    1.293972    1.150031    0.354284
    4.500000    0.971498    1.180093    0.577079
    4.600000    1.100148    1.486213    0.809514
    4.700000    1.303159    1.372141    0.785498
    4.800000    1.138942    1.217469    0.645011
    4.900000    1.374851    1.481666    0.701564
    5.000000    1.579442    1.539677    0.857998
    5.100000    1.205926    1.387350    1.024247
    5.200000    1.424974    1.495936    1.222717
    5.300000    1.580285    1.610176    1.538703
    5.400000    1.261055    1.633017    1.923899
    5.500000    1.267078    1.548019    2.036884
    5.600000    1.276609    1.446616    1.936797
    5.700000    1.324631    1.687144    1.903823
    5.800000    1.400621    1.888230    1.825381
    5.900000    1.592255    2.062015    1.801933
    6.000000    1.823290    2.147461    1.921752
    6.100000    1.804224    1.967753    1.885390
    6.200000    1.786163    1.433435    1.792193
    6.300000    1.758566    1.344551    1.879380
    6.400000    1.648163    1.405952    2.034170
    6.500000    1.801668    1.417973    2.013433
    6.600000    1.821528    1.465472    1.944158
    6.700000    1.722285    1.394841    1.936640
    6.800000    1.742751    1.435134    1.659111
    6.900000    1.831609    1.461666    1.476576
    7.000000    2.061500    1.561625    1.630617
    7.100000    2.001839    1.670557    1.714066
    7.200000    1.781295    1.577837    1.671713
    7.300000    1.878868    1.624547    1.711978
    7.400000    2.048161    1.789578    1.708935
    7.500000    2.118272    2.018033    1.756639
    7.600000    2.103732    1.805165    1.860677
    7.700000    2.239953    2.022937    1.988549
    7.800000    2.277335    2.062650    1.969707
    7.900000    2.335394    1.889290    1.891749
    8.000000    2.240124    1.860159    1.882104
    8.100000    1.903827    1.662983    1.837828
    8.200000    1.821809    1.580797    1.845740
    8.300000    1.851313    1.586461    1.876667
    8.400000    1.926104    1.682166    1.885227
    8.500000    1.996064    1.672560    1.913161
    8.600000    1.987901    1.651936    1.880601
    8.700000    1.918102    1.679781    1.812036
    8.800000    1.994273    1.738114    1.866973
    8.900000    2.092820    1.735679    1.942074
    9.000000    2.043926    1.793448    1.944163
    9.100000    1.985481    1.832741    1.907521
    9.200000    1.970649    1.753237    1.729246
    9.300000    1.918557    1.745349    1.722549
    9.400000    1.813468    1.884543    1.735943
    9.500000    1.835802    1.893388    1.699150
    9.600000    2.025031    1.887588    1.713553
    9.700000    2.049138    1.886992    1.711249
    9.800000    2.042892    1.899036    1.809320
    9.900000    1.991377    1.837934    1.914304
   10.000000    1.931984    1.909430    1.994694
   10.100000    1.865328    1.916283    1.884437
   10.200000    1.905973    1.835967    1.857740
   10.300000    1.940117    1.787629    1.979227
   10.400000    1.867855    1.787815    1.936580
   10.500000    1.856537    1.815236    1.882671
   10.600000    1.764621    1.773379    1.936452
   10.700000    1.715224    1.750045    1.911683
   10.800000    1.656141    1.708553    1.863992
   10.900000    1.657712    1.792120    1.847004
   11.000000    1.572027    1.778567    1.757340
   11.100000    1.484810    1.709888    1.754394
   11.200000    1.500674    1.683790    1.767777
   11.300000    1.473763    1.592146    1.702968
   11.400000    1.448552    1.530536    1.674570
   11.500000    1.435555    1.510529    1.637953
   11.600000    1.454832    1.587326    1.588036
   12.000000    1.491545    1.629290    1.632159
   12.500000    1.428108    1.670802    1.714274
   13.000000    1.589913    1.629809    1.716319
   13.500000    1.515925    1.518462    1.469482
   14.000000    1.565268    1.586850    1.394123
   14.500000    1.513590    1.437024    1.384118
   15.000000    1.454591    1.539605    1.424308
   15.500000    1.466844    1.462841    1.531437
   16.000000    1.516933    1.671143    1.517146
   16.500000    1.507520    1.520472    1.496422
   17.000000    1.417229    1.433318    1.347046
   17.500000    1.401201    1.327632    1.213689
   18.000000    1.448737    1.357931    1.529168
   18.500000    1.308873    1.304711    1.256085
   19.000000    1.222723    1.368577    1.448158
   19.500000    1.210143    1.233223    1.288721
   20.000000    1.176712    1.278848    1.243552
   20.500000    1.093196    1.133477    1.261673
   21.000000    1.052558    1.089346    1.178245
   21.500000    1.131929    1.011137    1.289992
   22.000000    1.145814    1.008929    1.199105
   22.500000    1.066968    1.002671    1.067574
   23.000000    1.032550    1.014011    1.000398
   23.500000    1.101180    1.232979    1.191885
   24.000000    0.981399    0.959791    0.980800
```

Every transition under 30 eV was moved up by the 0.980 eV that brings the gap to HSE06's, with its dipole kept, and ε₁ was found again. That takes the mean static permittivity from 3.07 to 2.85, with principal values from 2.66 to 3.13.

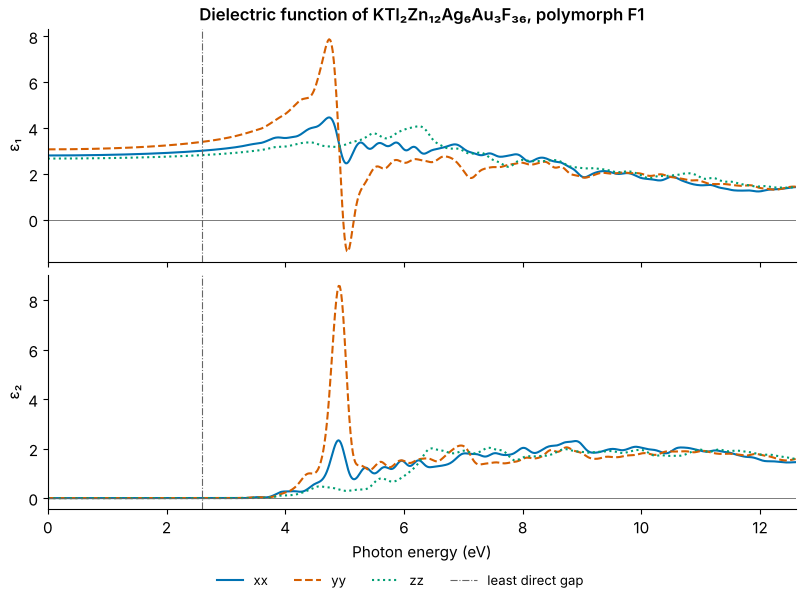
The real (top) and imaginary (bottom) diagonal parts of the dielectric tensor from independent transitions in r²SCAN+rVV10, moved up by 0.98 eV to HSE06's gap, smoothed by 0.05 eV.

The table gives the tensor that results, in the axes above, each value as a mean over 0.02 eV. The complex index is n + ik = √ε, the absorption coefficient is α = 4πk/λ, and the reflectance face on is |(√ε − 1)/(√ε + 1)|². In the table n, k and α are those of the mean of the tensor's diagonal, and R is the mean over its three principal polarisations.

| Energy (eV) | ε₁ xx | ε₁ yy | ε₁ zz | ε₁ xy | ε₁ xz | ε₁ yz | ε₂ xx | ε₂ yy | ε₂ zz | ε₂ xy | ε₂ xz | ε₂ yz | n | k | α (1/µm) | R (%) |
| --- | --- | --- | --- | --- | --- | --- | --- | --- | --- | --- | --- | --- | --- | --- | --- | --- |
| 0.0 | 2.80 | 3.07 | 2.67 | 0.15 | -0.02 | 0.01 | 0.00 | 0.00 | 0.00 | 0.00 | 0.00 | 0.00 | 1.687 | 0.000 | 0.00 | 6.5 |
| 0.5 | 2.81 | 3.08 | 2.67 | 0.15 | -0.02 | 0.01 | 0.00 | 0.00 | 0.00 | 0.00 | 0.00 | 0.00 | 1.689 | 0.000 | 0.00 | 6.6 |
| 1.0 | 2.83 | 3.11 | 2.69 | 0.16 | -0.02 | 0.01 | 0.00 | 0.00 | 0.00 | 0.00 | 0.00 | 0.00 | 1.695 | 0.000 | 0.00 | 6.6 |
| 1.5 | 2.86 | 3.16 | 2.71 | 0.16 | -0.02 | 0.01 | 0.00 | 0.00 | 0.00 | 0.00 | 0.00 | 0.00 | 1.706 | 0.000 | 0.00 | 6.8 |
| 1.7 | 2.88 | 3.19 | 2.72 | 0.17 | -0.02 | 0.01 | 0.00 | 0.00 | 0.00 | 0.00 | 0.00 | 0.00 | 1.712 | 0.000 | 0.00 | 6.9 |
| 1.8 | 2.89 | 3.20 | 2.73 | 0.17 | -0.02 | 0.01 | 0.00 | 0.00 | 0.00 | 0.00 | 0.00 | 0.00 | 1.715 | 0.000 | 0.00 | 6.9 |
| 1.9 | 2.90 | 3.22 | 2.74 | 0.18 | -0.02 | 0.01 | 0.00 | 0.00 | 0.00 | 0.00 | 0.00 | 0.00 | 1.719 | 0.000 | 0.00 | 7.0 |
| 2.0 | 2.91 | 3.24 | 2.75 | 0.18 | -0.02 | 0.01 | 0.00 | 0.00 | 0.00 | 0.00 | 0.00 | 0.00 | 1.722 | 0.000 | 0.00 | 7.0 |
| 2.1 | 2.93 | 3.26 | 2.76 | 0.18 | -0.02 | 0.01 | 0.00 | 0.00 | 0.00 | 0.00 | 0.00 | 0.00 | 1.727 | 0.000 | 0.00 | 7.1 |
| 2.2 | 2.94 | 3.28 | 2.77 | 0.19 | -0.02 | 0.01 | 0.00 | 0.00 | 0.00 | 0.00 | 0.00 | 0.00 | 1.731 | 0.000 | 0.00 | 7.2 |
| 2.3 | 2.95 | 3.31 | 2.78 | 0.19 | -0.02 | 0.01 | 0.00 | 0.00 | 0.00 | 0.00 | 0.00 | 0.00 | 1.736 | 0.000 | 0.00 | 7.2 |
| 2.4 | 2.97 | 3.33 | 2.79 | 0.20 | -0.02 | 0.01 | 0.00 | 0.00 | 0.00 | 0.00 | 0.00 | 0.00 | 1.741 | 0.000 | 0.00 | 7.3 |
| 2.5 | 2.99 | 3.36 | 2.80 | 0.20 | -0.02 | 0.01 | 0.00 | 0.00 | 0.00 | 0.00 | 0.00 | 0.00 | 1.747 | 0.000 | 0.00 | 7.4 |
| 2.6 | 3.01 | 3.40 | 2.82 | 0.21 | -0.02 | 0.01 | 0.00 | 0.00 | 0.00 | 0.00 | 0.00 | 0.00 | 1.753 | 0.000 | 0.00 | 7.5 |
| 2.7 | 3.03 | 3.43 | 2.83 | 0.22 | -0.02 | 0.01 | 0.00 | 0.00 | 0.00 | 0.00 | 0.00 | 0.00 | 1.760 | 0.000 | 0.01 | 7.6 |
| 2.8 | 3.05 | 3.47 | 2.85 | 0.23 | -0.02 | 0.01 | 0.00 | 0.00 | 0.00 | 0.00 | 0.00 | 0.00 | 1.767 | 0.000 | 0.00 | 7.7 |
| 2.9 | 3.08 | 3.51 | 2.86 | 0.23 | -0.02 | 0.01 | 0.00 | 0.00 | 0.00 | 0.00 | 0.00 | 0.00 | 1.775 | 0.000 | 0.00 | 7.8 |
| 3.0 | 3.11 | 3.56 | 2.88 | 0.24 | -0.02 | 0.01 | 0.00 | 0.00 | 0.00 | 0.00 | 0.00 | 0.00 | 1.784 | 0.000 | 0.00 | 7.9 |
| 3.1 | 3.14 | 3.61 | 2.90 | 0.25 | -0.01 | 0.01 | 0.00 | 0.00 | 0.00 | 0.00 | 0.00 | 0.00 | 1.794 | 0.000 | 0.01 | 8.0 |
| 3.2 | 3.17 | 3.67 | 2.92 | 0.26 | -0.01 | 0.01 | 0.00 | 0.00 | 0.00 | 0.00 | 0.00 | 0.00 | 1.805 | 0.000 | 0.01 | 8.2 |
| 3.3 | 3.22 | 3.74 | 2.95 | 0.27 | -0.01 | 0.01 | 0.00 | 0.01 | 0.00 | 0.00 | 0.00 | 0.00 | 1.817 | 0.001 | 0.03 | 8.4 |
| 3.4 | 3.27 | 3.82 | 2.98 | 0.28 | -0.01 | 0.01 | 0.01 | 0.02 | 0.00 | -0.01 | 0.00 | 0.00 | 1.832 | 0.003 | 0.09 | 8.6 |
| 3.5 | 3.32 | 3.90 | 3.01 | 0.30 | -0.01 | 0.00 | 0.04 | 0.04 | 0.01 | -0.03 | 0.00 | 0.00 | 1.846 | 0.008 | 0.28 | 8.8 |
| 3.6 | 3.34 | 3.97 | 3.04 | 0.36 | 0.00 | 0.00 | 0.04 | 0.03 | 0.01 | -0.03 | 0.00 | 0.00 | 1.858 | 0.007 | 0.24 | 9.0 |
| 3.7 | 3.44 | 4.11 | 3.09 | 0.39 | 0.01 | 0.00 | 0.02 | 0.02 | 0.00 | 0.00 | 0.00 | 0.00 | 1.884 | 0.004 | 0.15 | 9.3 |
| 3.8 | 3.56 | 4.29 | 3.16 | 0.38 | 0.03 | 0.00 | 0.10 | 0.06 | 0.04 | 0.01 | 0.02 | -0.02 | 1.916 | 0.017 | 0.64 | 9.8 |
| 3.9 | 3.60 | 4.46 | 3.18 | 0.40 | 0.01 | 0.02 | 0.24 | 0.15 | 0.10 | -0.06 | 0.06 | -0.02 | 1.936 | 0.042 | 1.66 | 10.1 |
| 4.0 | 3.54 | 4.59 | 3.18 | 0.53 | -0.03 | 0.02 | 0.27 | 0.23 | 0.11 | -0.07 | 0.05 | 0.01 | 1.944 | 0.052 | 2.12 | 10.2 |
| 4.1 | 3.61 | 4.83 | 3.24 | 0.62 | -0.03 | -0.01 | 0.28 | 0.31 | 0.12 | -0.05 | 0.03 | -0.01 | 1.974 | 0.059 | 2.46 | 10.6 |
| 4.2 | 3.62 | 5.09 | 3.30 | 0.76 | -0.02 | -0.01 | 0.27 | 0.50 | 0.15 | 0.01 | 0.01 | -0.02 | 2.003 | 0.077 | 3.27 | 11.0 |
| 4.3 | 3.79 | 5.30 | 3.36 | 0.82 | 0.00 | 0.00 | 0.25 | 0.84 | 0.23 | 0.09 | 0.02 | -0.05 | 2.040 | 0.109 | 4.73 | 11.6 |
| 4.4 | 3.98 | 5.28 | 3.37 | 0.97 | 0.01 | 0.05 | 0.40 | 1.04 | 0.32 | 0.14 | 0.04 | -0.04 | 2.057 | 0.143 | 6.37 | 11.9 |
| 4.5 | 4.02 | 5.67 | 3.36 | 1.14 | 0.00 | 0.05 | 0.60 | 0.94 | 0.45 | 0.24 | 0.06 | 0.00 | 2.092 | 0.158 | 7.21 | 12.3 |
| 4.6 | 4.15 | 6.61 | 3.23 | 1.52 | -0.02 | 0.04 | 0.66 | 1.37 | 0.48 | 0.42 | 0.07 | 0.00 | 2.169 | 0.193 | 9.01 | 13.2 |
| 4.7 | 4.46 | 7.80 | 3.20 | 2.04 | -0.04 | 0.04 | 1.00 | 2.70 | 0.44 | 1.07 | 0.07 | 0.01 | 2.290 | 0.301 | 14.36 | 14.7 |
| 4.8 | 4.46 | 7.90 | 3.18 | 1.99 | -0.05 | 0.04 | 1.85 | 6.22 | 0.42 | 2.66 | 0.05 | 0.01 | 2.354 | 0.601 | 29.26 | 16.8 |
| 4.9 | 3.41 | 3.82 | 3.18 | 0.01 | -0.04 | 0.03 | 2.54 | 9.32 | 0.35 | 3.95 | 0.07 | 0.05 | 2.099 | 0.969 | 48.12 | 19.0 |
| 5.0 | 2.31 | -1.54 | 3.26 | -2.28 | -0.08 | -0.04 | 1.73 | 6.76 | 0.29 | 2.60 | 0.06 | 0.03 | 1.510 | 0.969 | 49.11 | 21.4 |
| 5.1 | 2.66 | -1.17 | 3.37 | -2.02 | -0.08 | -0.04 | 0.78 | 2.15 | 0.30 | 0.57 | 0.04 | -0.02 | 1.335 | 0.404 | 20.86 | 21.9 |
| 5.2 | 3.27 | 0.84 | 3.43 | -1.00 | -0.09 | -0.03 | 0.75 | 1.26 | 0.34 | 0.19 | 0.01 | -0.04 | 1.605 | 0.244 | 12.86 | 10.0 |
| 5.3 | 3.42 | 1.43 | 3.50 | -0.75 | -0.04 | 0.00 | 1.21 | 1.35 | 0.35 | 0.49 | -0.04 | -0.07 | 1.692 | 0.286 | 15.35 | 9.5 |
| 5.4 | 3.03 | 1.83 | 3.67 | -0.92 | 0.04 | 0.03 | 1.22 | 1.10 | 0.37 | 0.40 | 0.00 | -0.04 | 1.706 | 0.264 | 14.44 | 9.1 |
| 5.5 | 3.20 | 2.33 | 3.80 | -0.82 | 0.06 | 0.03 | 0.92 | 1.24 | 0.64 | 0.14 | 0.12 | -0.05 | 1.783 | 0.261 | 14.56 | 9.2 |
| 5.6 | 3.40 | 2.30 | 3.64 | -0.62 | -0.05 | 0.06 | 1.18 | 1.55 | 0.82 | 0.05 | 0.22 | -0.04 | 1.796 | 0.329 | 18.69 | 9.9 |
| 5.7 | 3.18 | 2.18 | 3.52 | -0.49 | -0.21 | 0.06 | 1.29 | 1.30 | 0.76 | 0.09 | 0.16 | 0.01 | 1.749 | 0.318 | 18.38 | 9.1 |
| 5.8 | 3.27 | 2.57 | 3.63 | -0.43 | -0.20 | 0.00 | 1.11 | 1.24 | 0.64 | 0.13 | 0.00 | 0.03 | 1.799 | 0.277 | 16.27 | 9.3 |
| 5.9 | 3.43 | 2.62 | 3.82 | -0.46 | -0.10 | -0.03 | 1.44 | 1.52 | 0.73 | 0.20 | 0.01 | -0.04 | 1.844 | 0.334 | 19.97 | 10.5 |
| 6.0 | 2.99 | 2.45 | 3.93 | -0.52 | -0.10 | 0.00 | 1.54 | 1.53 | 0.88 | 0.10 | 0.05 | -0.08 | 1.804 | 0.365 | 22.18 | 10.2 |
| 6.1 | 3.10 | 2.55 | 4.01 | -0.44 | -0.09 | 0.04 | 1.21 | 1.38 | 1.07 | 0.05 | 0.06 | -0.10 | 1.824 | 0.334 | 20.63 | 10.0 |
| 6.2 | 3.22 | 2.67 | 4.06 | -0.41 | -0.14 | 0.08 | 1.53 | 1.54 | 1.27 | -0.01 | 0.15 | -0.10 | 1.863 | 0.389 | 24.42 | 10.9 |
| 6.3 | 2.84 | 2.58 | 4.09 | -0.29 | -0.29 | 0.11 | 1.50 | 1.59 | 1.61 | 0.06 | 0.08 | -0.05 | 1.831 | 0.427 | 27.27 | 10.8 |
| 6.4 | 2.94 | 2.55 | 3.83 | -0.40 | -0.26 | 0.10 | 1.22 | 1.63 | 1.99 | 0.11 | -0.07 | -0.05 | 1.817 | 0.444 | 28.80 | 10.7 |
| 6.5 | 3.06 | 2.48 | 3.42 | -0.39 | -0.16 | 0.14 | 1.27 | 1.51 | 2.01 | -0.04 | -0.05 | -0.05 | 1.786 | 0.448 | 29.51 | 10.3 |
| 6.6 | 3.11 | 2.71 | 3.28 | -0.22 | -0.21 | 0.15 | 1.29 | 1.48 | 1.94 | -0.04 | 0.00 | -0.02 | 1.796 | 0.437 | 29.24 | 10.3 |
| 6.7 | 3.17 | 2.78 | 3.12 | -0.20 | -0.26 | 0.19 | 1.34 | 1.73 | 1.89 | 0.13 | -0.08 | 0.04 | 1.798 | 0.460 | 31.22 | 10.6 |
| 6.8 | 3.27 | 2.70 | 3.10 | -0.30 | -0.20 | 0.13 | 1.43 | 1.92 | 1.80 | 0.20 | -0.16 | 0.13 | 1.803 | 0.476 | 32.79 | 10.9 |
| 6.9 | 3.30 | 2.49 | 3.12 | -0.48 | -0.14 | 0.04 | 1.65 | 2.11 | 1.82 | 0.22 | -0.15 | 0.11 | 1.799 | 0.518 | 36.24 | 11.5 |
| 7.0 | 3.10 | 2.16 | 3.01 | -0.60 | -0.10 | 0.02 | 1.84 | 2.15 | 1.95 | 0.02 | -0.12 | 0.03 | 1.753 | 0.564 | 40.03 | 11.6 |
| 7.1 | 2.95 | 1.77 | 2.86 | -0.58 | -0.13 | 0.10 | 1.78 | 1.86 | 1.85 | -0.16 | -0.08 | -0.01 | 1.680 | 0.545 | 39.22 | 10.5 |
| 7.2 | 2.89 | 1.90 | 2.91 | -0.45 | -0.14 | 0.15 | 1.80 | 1.38 | 1.79 | -0.31 | -0.10 | 0.07 | 1.677 | 0.494 | 36.05 | 9.4 |
| 7.3 | 2.78 | 2.19 | 2.94 | -0.29 | -0.15 | 0.07 | 1.72 | 1.36 | 1.90 | -0.32 | -0.14 | 0.14 | 1.696 | 0.489 | 36.21 | 9.6 |
| 7.4 | 2.89 | 2.25 | 2.81 | -0.21 | -0.06 | 0.02 | 1.66 | 1.40 | 2.06 | -0.29 | -0.12 | 0.08 | 1.703 | 0.501 | 37.56 | 9.8 |
| 7.5 | 2.87 | 2.31 | 2.58 | -0.12 | -0.16 | 0.04 | 1.83 | 1.44 | 2.00 | -0.26 | -0.05 | 0.06 | 1.691 | 0.520 | 39.49 | 9.9 |
| 7.6 | 2.73 | 2.27 | 2.53 | -0.06 | -0.19 | 0.05 | 1.79 | 1.45 | 1.95 | -0.20 | -0.16 | 0.06 | 1.667 | 0.519 | 39.97 | 9.6 |
| 7.7 | 2.77 | 2.35 | 2.34 | -0.03 | -0.15 | 0.06 | 1.73 | 1.39 | 1.90 | -0.10 | -0.20 | 0.06 | 1.656 | 0.505 | 39.42 | 9.4 |
| 7.8 | 2.81 | 2.42 | 2.29 | -0.13 | -0.08 | 0.07 | 1.75 | 1.46 | 1.59 | -0.01 | -0.22 | 0.08 | 1.654 | 0.484 | 38.26 | 9.1 |
| 7.9 | 2.88 | 2.45 | 2.55 | -0.20 | -0.05 | 0.03 | 1.87 | 1.47 | 1.50 | -0.09 | -0.16 | 0.11 | 1.690 | 0.477 | 38.21 | 9.4 |
| 8.0 | 2.72 | 2.51 | 2.62 | -0.16 | -0.08 | -0.02 | 2.08 | 1.60 | 1.66 | -0.12 | -0.16 | 0.07 | 1.700 | 0.522 | 42.34 | 10.1 |
| 8.1 | 2.49 | 2.39 | 2.56 | -0.16 | -0.08 | 0.01 | 1.94 | 1.65 | 1.71 | -0.13 | -0.15 | 0.01 | 1.662 | 0.532 | 43.67 | 9.8 |
| 8.2 | 2.61 | 2.42 | 2.55 | -0.15 | -0.10 | 0.08 | 1.79 | 1.59 | 1.68 | -0.15 | -0.19 | 0.02 | 1.668 | 0.505 | 41.98 | 9.5 |
| 8.3 | 2.72 | 2.49 | 2.55 | -0.14 | -0.04 | 0.10 | 1.91 | 1.65 | 1.72 | -0.19 | -0.22 | 0.06 | 1.691 | 0.519 | 43.69 | 9.9 |
| 8.4 | 2.68 | 2.57 | 2.57 | -0.03 | -0.03 | 0.10 | 2.07 | 1.83 | 1.71 | -0.19 | -0.16 | 0.11 | 1.704 | 0.548 | 46.69 | 10.5 |
| 8.5 | 2.55 | 2.28 | 2.61 | -0.08 | -0.08 | 0.07 | 2.12 | 2.00 | 1.78 | -0.09 | -0.17 | 0.13 | 1.679 | 0.585 | 50.39 | 10.7 |
| 8.6 | 2.53 | 2.29 | 2.59 | -0.06 | -0.09 | 0.07 | 2.13 | 1.81 | 1.90 | -0.19 | -0.21 | 0.12 | 1.675 | 0.580 | 50.54 | 10.6 |
| 8.7 | 2.44 | 2.28 | 2.45 | 0.00 | -0.09 | 0.07 | 2.27 | 2.08 | 2.00 | -0.07 | -0.28 | 0.18 | 1.670 | 0.634 | 55.89 | 11.3 |
| 8.8 | 2.28 | 1.96 | 2.31 | -0.14 | -0.03 | 0.02 | 2.26 | 2.01 | 1.94 | -0.08 | -0.33 | 0.21 | 1.611 | 0.643 | 57.35 | 10.9 |
| 8.9 | 2.13 | 1.96 | 2.28 | -0.09 | 0.05 | -0.04 | 2.34 | 1.88 | 1.89 | -0.19 | -0.38 | 0.23 | 1.592 | 0.640 | 57.74 | 10.7 |
| 9.0 | 1.83 | 1.83 | 2.25 | -0.01 | 0.20 | -0.11 | 2.17 | 1.84 | 1.88 | -0.14 | -0.33 | 0.18 | 1.541 | 0.637 | 58.10 | 10.4 |
| 9.1 | 1.88 | 1.84 | 2.23 | -0.05 | 0.23 | -0.13 | 1.87 | 1.64 | 1.83 | -0.12 | -0.24 | 0.14 | 1.525 | 0.583 | 53.77 | 9.3 |
| 9.2 | 2.04 | 1.95 | 2.26 | -0.04 | 0.26 | -0.16 | 1.83 | 1.59 | 1.86 | -0.15 | -0.16 | 0.10 | 1.551 | 0.568 | 52.94 | 9.3 |
| 9.3 | 2.11 | 2.04 | 2.21 | -0.03 | 0.24 | -0.16 | 1.86 | 1.60 | 1.87 | -0.16 | -0.05 | 0.02 | 1.563 | 0.568 | 53.56 | 9.4 |
| 9.4 | 2.13 | 2.04 | 2.19 | 0.01 | 0.14 | -0.11 | 1.94 | 1.69 | 1.90 | -0.17 | 0.00 | -0.03 | 1.569 | 0.587 | 55.95 | 9.6 |
| 9.5 | 2.06 | 2.00 | 2.12 | 0.05 | 0.10 | -0.04 | 2.00 | 1.66 | 1.91 | -0.13 | -0.04 | -0.03 | 1.555 | 0.597 | 57.53 | 9.7 |
| 9.6 | 1.98 | 2.03 | 2.05 | 0.04 | 0.08 | 0.02 | 1.97 | 1.65 | 1.85 | -0.10 | -0.05 | 0.01 | 1.539 | 0.592 | 57.62 | 9.5 |
| 9.7 | 2.02 | 2.07 | 2.10 | 0.01 | 0.10 | -0.03 | 1.92 | 1.70 | 1.81 | -0.08 | -0.07 | 0.09 | 1.551 | 0.584 | 57.41 | 9.4 |
| 9.8 | 2.04 | 2.02 | 2.12 | -0.01 | 0.10 | -0.10 | 2.02 | 1.73 | 1.88 | -0.13 | -0.01 | 0.04 | 1.557 | 0.603 | 59.90 | 9.8 |
| 9.9 | 1.92 | 2.04 | 2.04 | 0.05 | 0.00 | -0.07 | 2.10 | 1.74 | 1.95 | -0.17 | 0.01 | -0.03 | 1.545 | 0.624 | 62.60 | 10.0 |
| 10.0 | 1.81 | 2.02 | 1.94 | 0.10 | -0.04 | 0.01 | 2.04 | 1.82 | 1.96 | -0.10 | -0.09 | -0.04 | 1.525 | 0.635 | 64.37 | 10.1 |
| 10.1 | 1.78 | 1.91 | 1.79 | 0.04 | -0.01 | 0.07 | 1.98 | 1.82 | 1.88 | -0.09 | -0.17 | 0.05 | 1.493 | 0.634 | 64.88 | 9.8 |
| 10.2 | 1.75 | 1.91 | 1.84 | 0.09 | 0.11 | 0.00 | 1.96 | 1.74 | 1.70 | -0.15 | -0.20 | 0.13 | 1.484 | 0.607 | 62.77 | 9.3 |
| 10.3 | 1.70 | 1.99 | 1.92 | 0.20 | 0.15 | -0.09 | 1.90 | 1.77 | 1.74 | -0.08 | -0.14 | 0.11 | 1.495 | 0.603 | 62.94 | 9.4 |
| 10.4 | 1.76 | 1.94 | 1.89 | 0.13 | 0.18 | -0.12 | 1.79 | 1.90 | 1.72 | 0.06 | -0.10 | 0.03 | 1.493 | 0.605 | 63.73 | 9.3 |
| 10.5 | 1.90 | 1.85 | 1.93 | 0.02 | 0.18 | -0.06 | 1.87 | 1.88 | 1.71 | 0.02 | -0.02 | -0.02 | 1.504 | 0.605 | 64.40 | 9.4 |
| 10.6 | 1.82 | 1.82 | 1.94 | 0.03 | 0.10 | -0.03 | 2.05 | 1.89 | 1.71 | -0.05 | 0.02 | 0.03 | 1.502 | 0.627 | 67.39 | 9.7 |
| 10.7 | 1.69 | 1.78 | 2.01 | 0.07 | 0.06 | -0.06 | 2.05 | 1.89 | 1.72 | -0.05 | -0.03 | 0.03 | 1.492 | 0.633 | 68.60 | 9.8 |
| 10.8 | 1.60 | 1.71 | 2.03 | 0.07 | 0.09 | -0.05 | 2.03 | 1.89 | 1.83 | -0.04 | -0.05 | 0.01 | 1.483 | 0.647 | 70.81 | 10.0 |
| 10.9 | 1.53 | 1.72 | 1.99 | 0.11 | 0.10 | -0.04 | 1.97 | 1.83 | 1.93 | -0.04 | -0.02 | 0.00 | 1.472 | 0.650 | 71.76 | 10.0 |
| 11.0 | 1.49 | 1.70 | 1.83 | 0.11 | 0.07 | -0.02 | 1.92 | 1.92 | 1.99 | 0.03 | -0.02 | 0.02 | 1.456 | 0.667 | 74.38 | 10.1 |
| 11.1 | 1.51 | 1.58 | 1.76 | 0.04 | 0.06 | -0.04 | 1.87 | 1.90 | 1.86 | 0.04 | -0.04 | 0.05 | 1.431 | 0.655 | 73.74 | 9.7 |
| 11.2 | 1.52 | 1.55 | 1.85 | 0.03 | 0.07 | -0.08 | 1.93 | 1.83 | 1.89 | -0.04 | -0.06 | 0.03 | 1.437 | 0.654 | 74.24 | 9.8 |
| 11.3 | 1.40 | 1.55 | 1.75 | 0.11 | 0.12 | -0.07 | 1.92 | 1.79 | 1.99 | -0.03 | -0.08 | 0.00 | 1.419 | 0.670 | 76.76 | 10.0 |
| 11.4 | 1.37 | 1.56 | 1.64 | 0.11 | 0.15 | -0.06 | 1.86 | 1.79 | 1.91 | 0.02 | 0.00 | 0.00 | 1.401 | 0.662 | 76.49 | 9.7 |
| 11.5 | 1.30 | 1.52 | 1.67 | 0.08 | 0.07 | -0.06 | 1.84 | 1.80 | 1.89 | 0.04 | 0.03 | -0.01 | 1.391 | 0.663 | 77.27 | 9.7 |
| 11.6 | 1.27 | 1.49 | 1.61 | 0.08 | 0.07 | -0.05 | 1.75 | 1.77 | 1.93 | 0.01 | -0.02 | -0.03 | 1.377 | 0.661 | 77.71 | 9.6 |
| 11.7 | 1.26 | 1.46 | 1.54 | 0.12 | 0.09 | -0.01 | 1.70 | 1.74 | 1.90 | 0.02 | -0.01 | -0.04 | 1.360 | 0.654 | 77.55 | 9.3 |
| 11.8 | 1.29 | 1.51 | 1.51 | 0.13 | 0.09 | 0.02 | 1.66 | 1.71 | 1.86 | 0.08 | -0.01 | 0.01 | 1.359 | 0.642 | 76.80 | 9.1 |
| 11.9 | 1.24 | 1.48 | 1.45 | 0.08 | 0.10 | -0.03 | 1.65 | 1.80 | 1.83 | 0.13 | 0.01 | 0.04 | 1.348 | 0.654 | 78.83 | 9.3 |
| 12.0 | 1.22 | 1.37 | 1.45 | 0.03 | 0.09 | -0.07 | 1.55 | 1.76 | 1.75 | 0.10 | 0.02 | 0.01 | 1.324 | 0.637 | 77.42 | 8.8 |
| 12.1 | 1.29 | 1.36 | 1.47 | 0.05 | 0.07 | -0.03 | 1.48 | 1.71 | 1.76 | 0.11 | 0.03 | -0.03 | 1.327 | 0.622 | 76.28 | 8.5 |
| 12.2 | 1.32 | 1.31 | 1.42 | -0.02 | 0.05 | -0.01 | 1.50 | 1.67 | 1.76 | 0.13 | 0.03 | -0.01 | 1.318 | 0.623 | 77.03 | 8.5 |
| 12.3 | 1.33 | 1.31 | 1.40 | -0.05 | 0.04 | -0.01 | 1.47 | 1.57 | 1.70 | 0.04 | 0.01 | 0.01 | 1.308 | 0.604 | 75.32 | 8.1 |
| 12.4 | 1.35 | 1.37 | 1.40 | 0.02 | 0.05 | -0.02 | 1.45 | 1.53 | 1.67 | 0.03 | 0.00 | 0.02 | 1.312 | 0.590 | 74.13 | 7.8 |
| 12.5 | 1.40 | 1.44 | 1.39 | 0.03 | 0.04 | -0.04 | 1.44 | 1.52 | 1.62 | 0.07 | 0.01 | 0.01 | 1.321 | 0.579 | 73.35 | 7.7 |
| 12.6 | 1.43 | 1.43 | 1.44 | 0.00 | 0.02 | -0.04 | 1.46 | 1.59 | 1.59 | 0.09 | -0.01 | 0.00 | 1.331 | 0.581 | 74.21 | 7.7 |
| 13.0 | 1.32 | 1.38 | 1.42 | 0.03 | 0.07 | -0.05 | 1.48 | 1.63 | 1.62 | 0.12 | 0.01 | 0.00 | 1.315 | 0.599 | 78.98 | 8.0 |
| 13.5 | 1.50 | 1.48 | 1.46 | -0.04 | 0.02 | -0.01 | 1.45 | 1.69 | 1.72 | 0.09 | 0.03 | 0.00 | 1.355 | 0.597 | 81.69 | 8.2 |
| 14.0 | 1.41 | 1.21 | 1.09 | -0.04 | -0.04 | -0.02 | 1.59 | 1.62 | 1.71 | 0.01 | -0.01 | 0.01 | 1.282 | 0.640 | 90.75 | 8.8 |
| 14.5 | 1.34 | 1.34 | 1.06 | -0.01 | 0.04 | 0.01 | 1.52 | 1.53 | 1.46 | 0.02 | -0.02 | 0.01 | 1.265 | 0.595 | 87.46 | 7.8 |
| 15.0 | 1.26 | 1.17 | 1.17 | -0.04 | 0.03 | -0.02 | 1.57 | 1.58 | 1.40 | 0.03 | -0.04 | 0.03 | 1.252 | 0.605 | 92.05 | 7.9 |
| 15.5 | 1.08 | 1.07 | 1.23 | -0.01 | 0.07 | -0.06 | 1.51 | 1.44 | 1.40 | -0.02 | -0.02 | 0.01 | 1.217 | 0.594 | 93.34 | 7.6 |
| 16.0 | 1.23 | 1.10 | 1.17 | -0.07 | 0.11 | -0.02 | 1.47 | 1.54 | 1.41 | 0.03 | 0.03 | -0.01 | 1.233 | 0.597 | 96.86 | 7.7 |
| 16.5 | 1.10 | 1.11 | 1.15 | -0.02 | 0.07 | -0.05 | 1.47 | 1.47 | 1.54 | -0.01 | 0.06 | -0.02 | 1.222 | 0.610 | 102.04 | 8.0 |
| 17.0 | 1.06 | 1.08 | 1.03 | 0.00 | 0.01 | 0.00 | 1.52 | 1.68 | 1.51 | 0.07 | 0.07 | 0.00 | 1.214 | 0.646 | 111.34 | 8.7 |
| 17.5 | 0.90 | 0.78 | 0.90 | -0.08 | 0.02 | -0.01 | 1.50 | 1.52 | 1.49 | -0.04 | 0.05 | -0.03 | 1.138 | 0.660 | 117.14 | 9.1 |
| 18.0 | 0.90 | 0.80 | 0.87 | -0.03 | -0.03 | 0.02 | 1.42 | 1.43 | 1.35 | -0.03 | 0.05 | -0.03 | 1.118 | 0.627 | 114.38 | 8.4 |
| 18.5 | 0.81 | 0.78 | 0.97 | -0.04 | -0.03 | 0.01 | 1.39 | 1.32 | 1.21 | -0.03 | 0.03 | 0.01 | 1.098 | 0.596 | 111.75 | 7.7 |
| 19.0 | 0.71 | 0.74 | 0.82 | 0.02 | -0.04 | 0.02 | 1.44 | 1.35 | 1.52 | -0.06 | 0.07 | -0.05 | 1.090 | 0.658 | 126.68 | 9.2 |
| 19.5 | 0.60 | 0.73 | 0.90 | 0.02 | 0.00 | -0.01 | 1.30 | 1.30 | 1.26 | 0.05 | 0.00 | 0.00 | 1.056 | 0.611 | 120.76 | 8.3 |
| 20.0 | 0.61 | 0.60 | 0.75 | -0.01 | 0.02 | 0.00 | 1.22 | 1.36 | 1.45 | 0.09 | 0.02 | -0.01 | 1.036 | 0.648 | 131.27 | 9.2 |
| 20.5 | 0.66 | 0.59 | 0.74 | -0.02 | 0.01 | -0.01 | 1.22 | 1.23 | 1.30 | 0.01 | 0.03 | -0.02 | 1.020 | 0.612 | 127.14 | 8.4 |
| 21.0 | 0.58 | 0.60 | 0.67 | 0.00 | 0.03 | 0.00 | 1.17 | 1.29 | 1.25 | 0.08 | 0.00 | 0.00 | 0.999 | 0.619 | 131.65 | 8.7 |
| 21.5 | 0.61 | 0.51 | 0.64 | -0.06 | 0.01 | -0.02 | 1.09 | 1.14 | 1.27 | 0.01 | 0.03 | -0.01 | 0.973 | 0.598 | 130.39 | 8.5 |
| 22.0 | 0.63 | 0.50 | 0.62 | -0.10 | -0.03 | 0.00 | 1.06 | 1.09 | 1.18 | 0.03 | 0.02 | 0.01 | 0.958 | 0.579 | 129.04 | 8.2 |
| 22.5 | 0.59 | 0.53 | 0.49 | -0.07 | -0.02 | 0.01 | 1.13 | 1.01 | 1.28 | -0.09 | 0.04 | -0.04 | 0.947 | 0.601 | 137.16 | 8.8 |
| 23.0 | 0.60 | 0.56 | 0.42 | -0.01 | -0.02 | 0.01 | 1.15 | 1.01 | 1.20 | -0.10 | -0.01 | -0.01 | 0.938 | 0.597 | 139.10 | 8.8 |
| 23.5 | 0.48 | 0.52 | 0.42 | 0.03 | 0.02 | 0.01 | 1.07 | 1.00 | 1.06 | -0.04 | 0.02 | 0.00 | 0.899 | 0.580 | 138.21 | 8.8 |
| 24.0 | 0.44 | 0.57 | 0.40 | 0.05 | 0.00 | -0.02 | 1.02 | 1.02 | 0.99 | -0.01 | 0.02 | -0.02 | 0.891 | 0.567 | 137.97 | 8.6 |
| 24.5 | 0.34 | 0.23 | 0.36 | -0.04 | 0.04 | 0.00 | 1.09 | 1.21 | 1.18 | 0.07 | 0.01 | -0.03 | 0.871 | 0.668 | 165.95 | 11.8 |
| 25.0 | 0.28 | 0.24 | 0.25 | -0.01 | -0.01 | -0.01 | 0.97 | 0.95 | 0.97 | -0.01 | 0.02 | -0.01 | 0.792 | 0.610 | 154.54 | 11.6 |

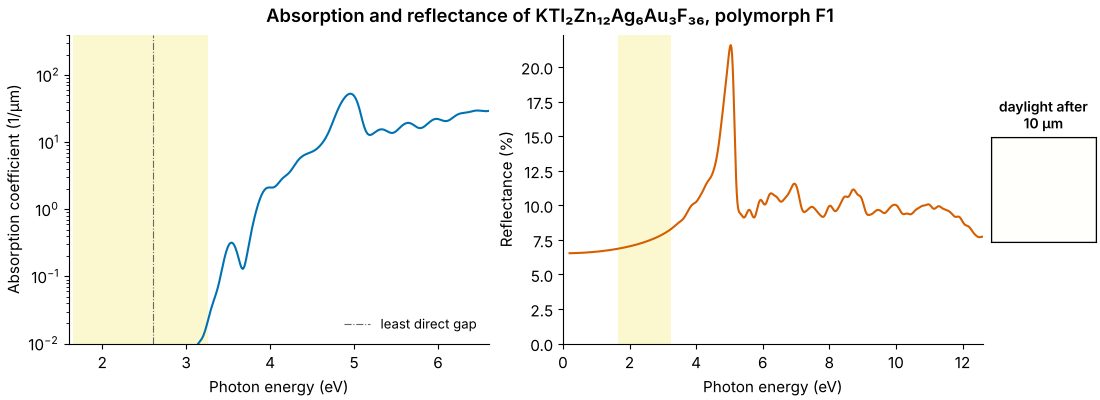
The absorption coefficient of the mean permittivity (left), and the reflectance face on as a mean over polarisations, smoothed by 0.05 eV (middle), moved up by 0.98 eV to HSE06's gap. Yellow marks the visible range. The square is the colour of daylight after 10 µm of the crystal, with no loss to reflection.

Daylight that has passed 10 µm of the crystal has the CIELAB coordinates L* 100, a* -1, b* 2, which is colourless. With no shift it has L* 92, a* -1, b* 75, which is yellow. Daylight and the eye are the CIE's standards, D65 and the observer of 1931. Excitons, which are left out, absorb below the gap, and so could colour it.

These are the most prominent peaks of the mean ε₂ between bands below 13 eV, after smoothing by 0.1 eV. The shares are those of the transitions within 0.25 eV of each, by the shells on which they start and end.

| Energy (eV) | ε₂ | Largest shares |
| --- | --- | --- |
| 4.90 | 3.16 | Au d → Au p 19% and Au d → F p 17% |
| 8.76 | 2.06 | F p → F p 11% |

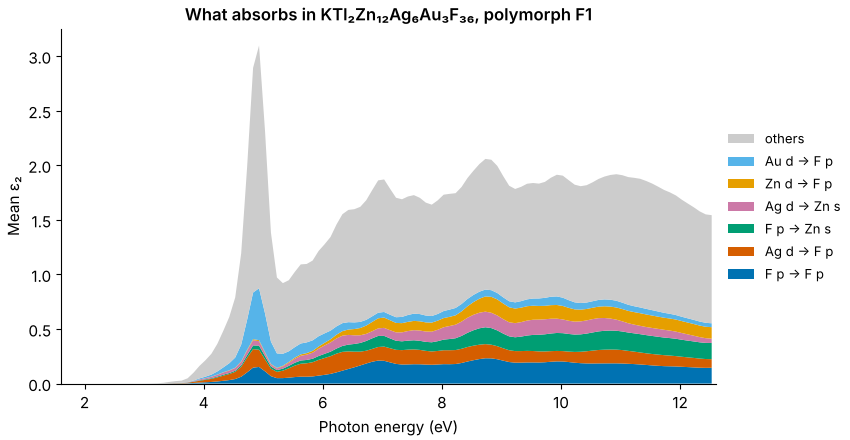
The mean ε₂, moved up by 0.98 eV to HSE06's gap, smoothed by 0.1 eV and split by the shells on which its transitions start and end. The shares are those at the coarser mesh's points, by the states' weights in the atoms' spheres.

#### Energy loss and films

A fast electron loses energy in proportion to −Im(1/ε), which peaks at a plasmon, where ε₁ passes through zero. A peak at which ε₁ stays far from zero comes from transitions between bands, and the main plasmon can lie above the range shown. Local fields, which are left out, move such peaks, and transitions above 30 eV count here only by their static part. The curve is highest near the end of its range, and isn't reliable there, since local fields can damp such a rise strongly and the calculated bands are running out.

A free-standing film of thickness d passes the share |(1 − r²) e^(iδ) / (1 − r² e^(2iδ))|² of the light, with r = (√ε − 1)/(√ε + 1) and δ = 2π √ε d/λ. The table gives it in %, for the mean permittivity.

| Wavelength (nm) | 50 nm | 200 nm | 1000 nm |
| --- | --- | --- | --- |
| 193 | 20.6 | 0.2 | 0.0 |
| 248 | 8.5 | 0.0 | 0.0 |
| 355 | 69.5 | 91.5 | 57.2 |
| 405 | 73.2 | 85.5 | 91.1 |
| 486 | 77.9 | 74.9 | 89.1 |
| 589 | 82.7 | 91.9 | 94.6 |
| 656 | 85.2 | 99.3 | 87.0 |
| 1064 | 93.4 | 79.8 | 91.0 |
| 1550 | 96.7 | 77.4 | 91.8 |
| 2500 | 98.7 | 85.5 | 80.7 |

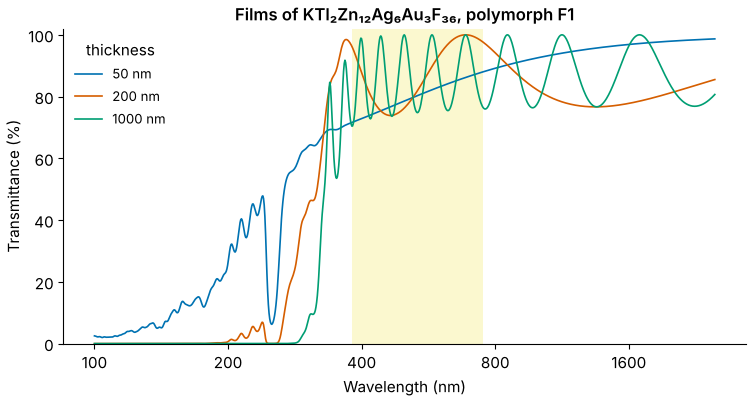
The transmittance of free-standing films of fine grains, with their interference fringes, moved up by 0.98 eV to HSE06's gap. Yellow marks the visible range.

#### Refractive index

Under the gap the principal indices are the roots of the tensor's eigenvalues, and the birefringence is the greatest less the least. The lattice's part, which lowers the index in the infrared, is left out.

| Wavelength (nm) | Least | Middle | Greatest | Mean | Birefringence |
| --- | --- | --- | --- | --- | --- |
| 589 | 1.659 | 1.688 | 1.828 | 1.725 | 0.169 |
| 656 | 1.653 | 1.681 | 1.816 | 1.717 | 0.162 |
| 1064 | 1.639 | 1.665 | 1.786 | 1.697 | 0.147 |
| 1550 | 1.635 | 1.660 | 1.778 | 1.691 | 0.143 |
| 2500 | 1.632 | 1.657 | 1.773 | 1.688 | 0.141 |
| 5000 | 1.631 | 1.656 | 1.771 | 1.686 | 0.140 |

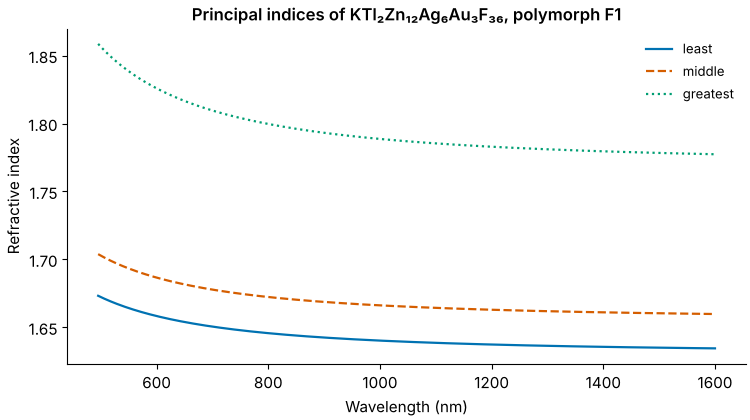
The three principal refractive indices where the crystal doesn't absorb by direct transitions, moved up by 0.98 eV to HSE06's gap. The lattice's part is left out.

Up to 1.95 eV the mean permittivity fits Sellmeier's form n² = 1.9397 + 0.9058 λ²/(λ² − 0.04535), with λ in µm, and misses by 1.2e-05 as a root mean square. From it come the group index, n − λ dn/dλ, and the dispersion of the group velocity, λ³/(2πc²) d²n/dλ². The lattice's part, which turns the dispersion negative in the infrared, is left out.

| Wavelength (nm) | Index | Group index | Dispersion (fs²/mm) |
| --- | --- | --- | --- |
| 656 | 1.718 | 1.788 | 277 |
| 1064 | 1.698 | 1.721 | 138 |
| 1550 | 1.692 | 1.703 | 88 |
| 2500 | 1.689 | 1.693 | 53 |

#### Excitons

The gap is indirect, so this is the exciton between the two band edges, and not the one that light makes directly. The band structure's run gave the edges' curvatures along x, y and z, as inverse masses in units of the free electron's: 0.525, 2.415, 0.010 for holes and 1.312, 0.808, 0.157 for electrons. Their means are 0.983 and 0.759, so the reduced mass is μ = 1/(0.983 + 0.759) = 0.574. With the electronic permittivity ε = 2.85, the hydrogen model binds an exciton by 13.606 eV × μ/ε² = 964 meV, at a radius of 0.529 Å × ε/μ = 2.6 Å. That radius is under 8 Å, the least at which the model is trusted here, so the number only says that the exciton is tightly bound.

#### As a solar absorber

A film of thickness d with a mirror behind it absorbs the share 1 − exp(−2αd) of each energy in the standard spectrum AM1.5G (ASTM G173, 1000 W/m²), which gives its short-circuit current J. Its dark current is taken as the emission of a perfect absorber with its gap of 2.2816 eV, without spin–orbit coupling, at 300 K: J₀ = 2πq (kT)³ (x² + 2x + 2) exp(−x)/(h³c²) = 1.02e-32 mA/cm², with q the electron's charge and x the gap over kT. So a weak edge lowers the current, and isn't allowed to raise the open-circuit voltage, V = kT ln(J/J₀ + 1)/q. The efficiency is the greatest power on the diode's curve, J × V × the fill factor, over the sunlight's. All the sunlight above the gap would give 9.2 mA/cm² and 16.9%, which is Shockley and Queisser's limit. Defects, reflection and transport are left out.

| Thickness (nm) | J (mA/cm²) | Share of the light above the gap (%) | V (V) | Fill factor | Efficiency (%) |
| --- | --- | --- | --- | --- | --- |
| 50 | 0.03 | 0 | 1.810 | 0.926 | 0.0 |
| 100 | 0.05 | 1 | 1.827 | 0.926 | 0.1 |
| 200 | 0.09 | 1 | 1.843 | 0.927 | 0.2 |
| 500 | 0.20 | 2 | 1.863 | 0.928 | 0.3 |
| 1000 | 0.33 | 4 | 1.876 | 0.928 | 0.6 |
| 2000 | 0.51 | 6 | 1.887 | 0.928 | 0.9 |
| 5000 | 0.84 | 9 | 1.900 | 0.929 | 1.5 |

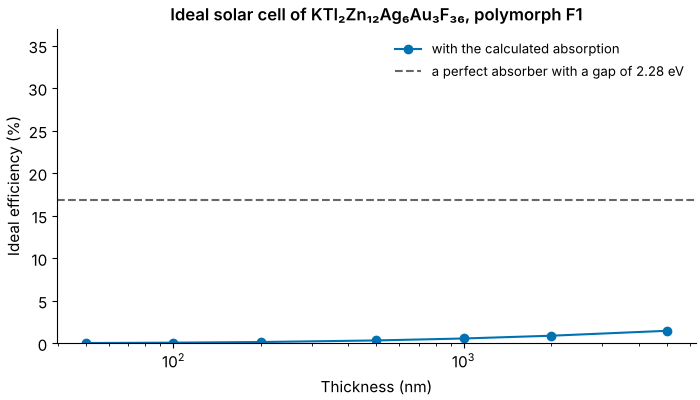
An ideal solar cell's efficiency against the film's thickness, with two passes of the light and a perfect absorber's dark current.

#### Error bars

Each value was found again from the coarser mesh's spectrum, and with the gap raised by its own error bar. Its error bar is the root of the sum of the two changes' squares. That covers the sampling of the Brillouin zone alone. The last column has each value with r²SCAN+rVV10's own gap, and so shows how much it hangs on the functional. Neither covers excitons, local fields or the lattice's motion.

|  | Finer mesh | Coarser mesh | Gap raised by its error bar | ± | With no shift |
| --- | --- | --- | --- | --- | --- |
| Mean electronic permittivity after the shift | 2.846 | 2.838 | 2.834 | 0.013 | 3.070 |
| Least principal permittivity | 2.660 | 2.649 | 2.651 | 0.014 | 2.838 |
| Greatest principal permittivity | 3.135 | 3.117 | 3.120 | 0.023 | 3.435 |
| Mean index at 589 nm | 1.7252 | 1.7223 | 1.7209 | 0.0052 | – |
| Birefringence at 589 nm without local fields | 0.1689 | 0.1668 | 0.1664 | 0.0033 | – |
| Energy at which absorption first reaches 1 per µm (eV) | 3.839 | 3.657 | 3.894 | 0.190 | 2.892 |
| Absorption 0.5 eV above the least direct gap (1/µm) | 0.01 | 0.00 | 0.01 | 0.01 | 0.01 |
| Absorption 1 eV above the least direct gap (1/µm) | 0.23 | 0.41 | 0.24 | 0.18 | 0.17 |
| Ideal solar efficiency of a 500 nm film (%) | 0.35 | 0.38 | 0.28 | 0.07 | 2.74 |
| Ideal solar efficiency of a 2 µm film (%) | 0.90 | 0.74 | 0.78 | 0.21 | 4.74 |
| Solar limit of a perfect absorber with the same gap (%) | 16.87 | 16.87 | 15.71 | 1.16 | 33.14 |
| Reflectance at 589 nm (%) | 7.09 | 7.05 | 7.03 | 0.08 | 8.51 |

The error bar of HSE06's gaps is the 0.0563 eV between its two meshes, and covers the mesh alone.

#### Limits

The least gap is 0.32 eV under the least direct one, and absorption between the two, which needs a phonon, is left out.

HSE06's own direct gap is as low as 2.53 eV at its few points, so the single shift's 2.60 eV is too high.

The shift rests on HSE06. Another hybrid can give another gap, which the error bars don't cover.

The exciton's radius is too small for the hydrogen model, so its binding is only a rough size.

Local fields differ between the axes, so they can change the birefringence by far more than its error bar here. A self-consistent response to a field includes them, and this spectrum doesn't.

Gaussians at a few k-points give the absorption just above the edge as separate bumps, and what they spill under the least direct gap is cut from ε₂ but kept in ε₁. So the onset and any thin film's efficiency are rough.



Further known sources of error: the limited number of empty bands.

## Carrier masses of KTl2Zn12Ag6Au3F36 (F1)

The bands are VASP's, in r²SCAN, with a Hubbard U where the polymorph has one.

The values are those of state F1-65, which stands for the polymorph.

### The bands

The cell, in Å, is the one relaxed in r²SCAN+rVV10, with 60 atoms. Tensors below are in its Cartesian frame, directions in square brackets are the nearest short multiples of its vectors, within 8°, and k-points are fractions of its reciprocal vectors.

```
    7.4510     0.0017     0.0262
   -3.6537     8.3323     0.0527
   -0.4537    -3.3103    12.4559
```

The density was found in r²SCAN without spin–orbit coupling, in VASP, with plane waves to 500 eV on a 4×3×2 mesh. rVV10, which serves the forces, is left out.

VASP printed these iterations, with the energy, its change and the residuals:

```
       N       E                     dE             d eps       ncg     rms          rms(c)
DAV:   1    -0.722914759242E+03   -0.72291E+03   -0.15192E+01 15600   0.282E+01    0.679E+00
DAV:   2    -0.722508069511E+03    0.40669E+00   -0.19999E+00 14096   0.236E+01    0.418E+00
DAV:   3    -0.722519173138E+03   -0.11104E-01   -0.46450E-01 18664   0.609E+00    0.308E+00
DAV:   4    -0.722517170691E+03    0.20024E-02   -0.44995E-02 16560   0.214E+00    0.140E+00
DAV:   5    -0.722514929561E+03    0.22411E-02   -0.18581E-02 15872   0.175E+00    0.223E-01
DAV:   6    -0.722514507483E+03    0.42208E-03   -0.29785E-03 12928   0.953E-01    0.149E-01
DAV:   7    -0.722514852178E+03   -0.34469E-03   -0.11308E-03  9448   0.256E-01    0.582E-02
DAV:   8    -0.722514849647E+03    0.25309E-05   -0.18643E-04  6744   0.295E-01    0.254E-02
DAV:   9    -0.722514810338E+03    0.39309E-04   -0.66031E-05  6464   0.757E-02    0.897E-03
DAV:  10    -0.722514802344E+03    0.79942E-05   -0.45930E-05  6272   0.685E-02
   1 F= -.72251480E+03 E0= -.72251480E+03  d E =-.358723E-31
```

Transport needs the bands' slopes within a few kT of each edge, which a uniform mesh smooths over where a valley is narrow. So the levels were found on a 6×6×4 mesh, and its spacing was then halved at some of the places where a band bends sharply near an edge, the sharpest first. That gave 169 distinct k-points, 76 of them on the uniform mesh. 3 valence and 3 conduction bands come within 1.2 eV of the edges, and BoltzTraP2 fitted each by a Fourier series that reaches 92 Å in real space. The density, the levels and the fit took 18952 s on 16 CPUs (Intel Xeon).

These are the levels in eV that VASP returned at the 160 k-points that come nearest to either edge, with the nearest first. V1 is the highest valence level and C1 the lowest conduction level.

| k | V3 | V2 | V1 | C1 | C2 | C3 |
| --- | --- | --- | --- | --- | --- | --- |
| (0, 0, 0) | 1.9926 | 2.0584 | 2.1490 | 4.4128 | 5.4904 | 5.8206 |
| (0.5, 0, 0) | 1.7898 | 1.9382 | 3.0773 | 5.0513 | 5.3800 | 5.5486 |
| (0.5, 0, 0.25) | 1.7894 | 1.9384 | 3.0773 | 5.1067 | 5.3804 | 5.4607 |
| (0.5, 0, 0.5) | 1.7889 | 1.9385 | 3.0770 | 5.2293 | 5.2898 | 5.4007 |
| (0.417, 0.083, 0) | 1.7789 | 1.9436 | 3.0770 | 4.9694 | 5.4153 | 5.5161 |
| (0.417, 0.083, 0.125) | 1.7791 | 1.9437 | 3.0770 | 4.9978 | 5.3720 | 5.5007 |
| (0.417, 0.083, 0.25) | 1.7788 | 1.9438 | 3.0769 | 5.0505 | 5.2990 | 5.4937 |
| (0.417, 0.083, 0.375) | 1.7782 | 1.9438 | 3.0768 | 5.1134 | 5.2257 | 5.4943 |
| (0.333, 0.167, −0.125) | 1.7517 | 1.9536 | 3.0762 | 4.8327 | 5.3340 | 5.5898 |
| (0.333, 0.167, 0) | 1.7529 | 1.9538 | 3.0761 | 4.8426 | 5.3074 | 5.5864 |
| (0.333, 0.167, −0.25) | 1.7502 | 1.9533 | 3.0761 | 4.8483 | 5.3048 | 5.5930 |
| (0.333, 0.167, 0.5) | 1.7499 | 1.9533 | 3.0759 | 4.9472 | 5.1377 | 5.5949 |
| (0.333, 0.167, 0.125) | 1.7532 | 1.9539 | 3.0759 | 4.8778 | 5.2365 | 5.5858 |
| (0.333, 0.167, 0.25) | 1.7525 | 1.9539 | 3.0758 | 4.9356 | 5.1467 | 5.5886 |
| (0.333, 0.167, 0.375) | 1.7512 | 1.9536 | 3.0758 | 4.9909 | 5.0796 | 5.5924 |
| (0.25, 0.25, −0.25) | 1.7172 | 1.9600 | 3.0750 | 4.7407 | 5.2160 | 5.5463 |
| (0.25, 0.25, −0.375) | 1.7152 | 1.9597 | 3.0749 | 4.7735 | 5.1473 | 5.5514 |
| (0.25, 0.25, −0.125) | 1.7203 | 1.9605 | 3.0749 | 4.7319 | 5.2335 | 5.5453 |
| (0.25, 0.25, 0) | 1.7225 | 1.9609 | 3.0748 | 4.7474 | 5.1930 | 5.5490 |
| (0.25, 0.25, 0.25) | 1.7209 | 1.9607 | 3.0748 | 4.8481 | 5.0191 | 5.5613 |
| (0.25, 0.25, 0.375) | 1.7182 | 1.9602 | 3.0748 | 4.8862 | 4.9738 | 5.5625 |
| (0.25, 0.25, 0.5) | 1.7158 | 1.9598 | 3.0748 | 4.8278 | 5.0534 | 5.5583 |
| (0.25, 0.25, 0.125) | 1.7226 | 1.9609 | 3.0747 | 4.7873 | 5.1121 | 5.5555 |
| (0.167, 0.333, 0.5) | 1.6825 | 1.9606 | 3.0739 | 4.7491 | 5.0097 | 5.4445 |
| (0.167, 0.333, −0.25) | 1.6899 | 1.9612 | 3.0739 | 4.6817 | 5.1453 | 5.4273 |
| (0.167, 0.333, −0.375) | 1.6844 | 1.9607 | 3.0739 | 4.7057 | 5.0923 | 5.4322 |
| (0.167, 0.333, 0) | 1.6969 | 1.9625 | 3.0738 | 4.6975 | 5.1023 | 5.4395 |
| (0.167, 0.333, 0.125) | 1.6960 | 1.9624 | 3.0738 | 4.7372 | 5.0235 | 5.4516 |
| (0.167, 0.333, 0.375) | 1.6867 | 1.9610 | 3.0738 | 4.7998 | 4.9330 | 5.4562 |
| (0.167, 0.333, −0.125) | 1.6946 | 1.9620 | 3.0738 | 4.6789 | 5.1489 | 5.4305 |
| (0.167, 0.333, 0.25) | 1.6921 | 1.9617 | 3.0737 | 4.7902 | 4.9434 | 5.4591 |
| (0.083, 0.417, 0.25) | 1.6725 | 1.9595 | 3.0732 | 4.7402 | 4.9383 | 5.3658 |
| (0.083, 0.417, 0.375) | 1.6666 | 1.9584 | 3.0732 | 4.7369 | 4.9460 | 5.3578 |
| (0.083, 0.417, −0.375) | 1.6730 | 1.9583 | 3.0732 | 4.6832 | 5.0476 | 5.3339 |
| (0.083, 0.417, −0.125) | 1.6801 | 1.9603 | 3.0732 | 4.6702 | 5.0700 | 5.3421 |
| (0.083, 0.417, 0) | 1.6812 | 1.9607 | 3.0731 | 4.6848 | 5.0373 | 5.3486 |
| (0.083, 0.417, 0.125) | 1.6788 | 1.9604 | 3.0731 | 4.7126 | 4.9829 | 5.3600 |
| (0.083, 0.417, 0.5) | 1.6690 | 1.9579 | 3.0731 | 4.7085 | 4.9972 | 5.3421 |
| (0.083, 0.417, −0.25) | 1.6769 | 1.9592 | 3.0731 | 4.6698 | 5.0729 | 5.3373 |
| (0, 0.5, 0) | 1.6746 | 1.9596 | 3.0729 | 4.6863 | 5.0110 | 5.3155 |
| (0, 0.5, 0.25) | 1.6675 | 1.9579 | 3.0729 | 4.6947 | 4.9930 | 5.3193 |
| (0, 0.5, 0.5) | 1.6631 | 1.9563 | 3.0729 | 4.6969 | 4.9971 | 5.3015 |
| (0, 0.5, 0.125) | 1.6724 | 1.9591 | 3.0729 | 4.6893 | 5.0035 | 5.3190 |
| (0, 0.5, 0.375) | 1.6641 | 1.9568 | 3.0729 | 4.6969 | 4.9935 | 5.3089 |
| (0, 0, 0.25) | 1.9872 | 2.0626 | 2.1494 | 4.4217 | 5.2735 | 6.0165 |
| (0, 0, 0.5) | 1.9823 | 2.0661 | 2.1498 | 4.4325 | 5.1470 | 6.0013 |
| (0.417, 0.167, 0) | 1.7719 | 1.9123 | 3.0407 | 5.0007 | 5.4049 | 5.4829 |
| (0.417, 0.167, −0.125) | 1.7714 | 1.9120 | 3.0407 | 4.9919 | 5.4227 | 5.4915 |
| (0.417, 0.167, 0.125) | 1.7719 | 1.9124 | 3.0406 | 5.0353 | 5.3531 | 5.4738 |
| (0.417, 0.167, 0.25) | 1.7713 | 1.9123 | 3.0405 | 5.0930 | 5.2775 | 5.4725 |
| (0.333, 0.083, 0) | 1.7569 | 1.9754 | 3.0401 | 4.8071 | 5.3628 | 5.6335 |
| (0.333, 0.083, 0.125) | 1.7575 | 1.9754 | 3.0400 | 4.8329 | 5.2976 | 5.6303 |
| (0.333, 0.083, 0.25) | 1.7572 | 1.9754 | 3.0398 | 4.8774 | 5.2104 | 5.6315 |
| (0.333, 0.083, 0.375) | 1.7563 | 1.9754 | 3.0397 | 4.9203 | 5.1451 | 5.6362 |
| (0.333, 0.25, −0.125) | 1.7446 | 1.9100 | 3.0392 | 4.8740 | 5.3150 | 5.5398 |
| (0.333, 0.25, 0) | 1.7455 | 1.9104 | 3.0391 | 4.8890 | 5.2817 | 5.5388 |
| (0.333, 0.25, 0.125) | 1.7452 | 1.9105 | 3.0390 | 4.9267 | 5.2161 | 5.5405 |
| (0.333, 0.25, 0.25) | 1.7440 | 1.9101 | 3.0389 | 4.9813 | 5.1405 | 5.5439 |
| (0.25, 0.167, 0) | 1.7274 | 1.9902 | 3.0383 | 4.6956 | 5.2456 | 5.6378 |
| (0.25, 0.167, 0.25) | 1.7277 | 1.9902 | 3.0382 | 4.7769 | 5.0677 | 5.6449 |
| (0.25, 0.167, 0.375) | 1.7257 | 1.9901 | 3.0382 | 4.8160 | 5.0091 | 5.6476 |
| (0.25, 0.167, 0.125) | 1.7284 | 1.9903 | 3.0381 | 4.7274 | 5.1636 | 5.6408 |
| (0.25, 0.333, −0.25) | 1.7174 | 1.9145 | 3.0376 | 4.7901 | 5.2037 | 5.4610 |
| (0.25, 0.333, −0.375) | 1.7140 | 1.9137 | 3.0375 | 4.8108 | 5.1661 | 5.4628 |
| (0.25, 0.333, 0.125) | 1.7178 | 1.9154 | 3.0374 | 4.8372 | 5.1096 | 5.4752 |
| (0.25, 0.333, 0.5) | 1.7111 | 1.9134 | 3.0374 | 4.8463 | 5.1043 | 5.4699 |
| (0.25, 0.333, −0.125) | 1.7194 | 1.9153 | 3.0374 | 4.7874 | 5.2047 | 5.4631 |
| (0.25, 0.333, 0) | 1.7196 | 1.9157 | 3.0373 | 4.8037 | 5.1694 | 5.4680 |
| (0.25, 0.333, 0.25) | 1.7147 | 1.9146 | 3.0373 | 4.8768 | 5.0524 | 5.4799 |
| (0.25, 0.333, 0.375) | 1.7116 | 1.9137 | 3.0373 | 4.8823 | 5.0485 | 5.4777 |
| (0.167, 0.25, 0.125) | 1.7004 | 1.9919 | 3.0367 | 4.6723 | 5.0572 | 5.5548 |
| (0.167, 0.25, 0.5) | 1.6908 | 1.9910 | 3.0367 | 4.7138 | 4.9832 | 5.5564 |
| (0.167, 0.25, −0.375) | 1.6886 | 1.9908 | 3.0367 | 4.6624 | 5.0851 | 5.5470 |
| (0.167, 0.25, −0.25) | 1.6904 | 1.9909 | 3.0367 | 4.6300 | 5.1683 | 5.5403 |
| (0.167, 0.25, 0) | 1.6991 | 1.9917 | 3.0366 | 4.6349 | 5.1489 | 5.5456 |
| (0.167, 0.25, 0.25) | 1.6986 | 1.9917 | 3.0366 | 4.7266 | 4.9590 | 5.5620 |
| (0.167, 0.25, −0.125) | 1.6951 | 1.9913 | 3.0366 | 4.6206 | 5.1942 | 5.5400 |
| (0.167, 0.25, 0.375) | 1.6948 | 1.9914 | 3.0365 | 4.7576 | 4.9154 | 5.5628 |
| (0.167, 0.417, 0.5) | 1.7016 | 1.9235 | 3.0360 | 4.7679 | 5.0548 | 5.3662 |
| (0.167, 0.417, −0.375) | 1.7044 | 1.9242 | 3.0360 | 4.7519 | 5.0806 | 5.3659 |
| (0.167, 0.417, 0) | 1.7045 | 1.9265 | 3.0359 | 4.7491 | 5.0795 | 5.3755 |
| (0.167, 0.417, 0.375) | 1.6991 | 1.9236 | 3.0359 | 4.7829 | 5.0270 | 5.3757 |
| (0.167, 0.417, −0.25) | 1.7064 | 1.9254 | 3.0359 | 4.7421 | 5.0934 | 5.3725 |
| (0.167, 0.417, −0.125) | 1.7065 | 1.9264 | 3.0359 | 4.7406 | 5.0945 | 5.3748 |
| (0.167, 0.417, 0.125) | 1.7012 | 1.9257 | 3.0358 | 4.7665 | 5.0488 | 5.3806 |
| (0.167, 0.417, 0.25) | 1.6986 | 1.9245 | 3.0358 | 4.7830 | 5.0232 | 5.3828 |
| (0.083, 0.333, 0) | 1.6805 | 1.9811 | 3.0354 | 4.6258 | 5.0774 | 5.4345 |
| (0.083, 0.333, 0.25) | 1.6775 | 1.9808 | 3.0354 | 4.7218 | 4.8948 | 5.4574 |
| (0.083, 0.333, 0.375) | 1.6729 | 1.9801 | 3.0354 | 4.7353 | 4.8772 | 5.4549 |
| (0.083, 0.333, 0.5) | 1.6700 | 1.9795 | 3.0354 | 4.6823 | 4.9600 | 5.4422 |
| (0.083, 0.333, −0.375) | 1.6689 | 1.9794 | 3.0354 | 4.6361 | 5.0562 | 5.4276 |
| (0.083, 0.333, −0.25) | 1.6708 | 1.9797 | 3.0354 | 4.6106 | 5.1233 | 5.4205 |
| (0.083, 0.333, −0.125) | 1.6762 | 1.9804 | 3.0354 | 4.6070 | 5.1315 | 5.4238 |
| (0.083, 0.333, 0.125) | 1.6809 | 1.9812 | 3.0353 | 4.6664 | 4.9862 | 5.4485 |
| (0.083, 0.5, 0.375) | 1.6917 | 1.9397 | 3.0351 | 4.7070 | 5.0320 | 5.3202 |
| (0.083, 0.5, 0) | 1.6948 | 1.9429 | 3.0350 | 4.7047 | 5.0283 | 5.3343 |
| (0.083, 0.5, 0.125) | 1.6928 | 1.9419 | 3.0350 | 4.6989 | 5.0429 | 5.3304 |
| (0.083, 0.5, 0.25) | 1.6916 | 1.9406 | 3.0350 | 4.7004 | 5.0419 | 5.3271 |
| (0.083, 0.5, 0.5) | 1.6931 | 1.9398 | 3.0350 | 4.7178 | 5.0099 | 5.3223 |
| (0.083, 0.5, −0.375) | 1.6948 | 1.9407 | 3.0350 | 4.7291 | 4.9828 | 5.3363 |
| (0.083, 0.5, −0.25) | 1.6961 | 1.9421 | 3.0350 | 4.7303 | 4.9758 | 5.3468 |
| (0.083, 0.5, −0.125) | 1.6962 | 1.9430 | 3.0349 | 4.7181 | 4.9983 | 5.3436 |
| (0, 0.417, 0) | 1.6820 | 1.9628 | 3.0348 | 4.6569 | 5.0323 | 5.3564 |
| (0, 0.417, 0.125) | 1.6829 | 1.9629 | 3.0348 | 4.6922 | 4.9595 | 5.3712 |
| (0, 0.417, 0.25) | 1.6827 | 1.9622 | 3.0348 | 4.7318 | 4.8959 | 5.3790 |
| (0, 0.417, 0.5) | 1.6800 | 1.9602 | 3.0348 | 4.6877 | 4.9727 | 5.3545 |
| (0, 0.417, −0.375) | 1.6793 | 1.9601 | 3.0348 | 4.6547 | 5.0434 | 5.3404 |
| (0, 0.417, −0.25) | 1.6797 | 1.9608 | 3.0348 | 4.6381 | 5.0829 | 5.3392 |
| (0, 0.417, −0.125) | 1.6809 | 1.9619 | 3.0348 | 4.6387 | 5.0788 | 5.3454 |
| (0, 0.417, 0.375) | 1.6814 | 1.9611 | 3.0347 | 4.7279 | 4.9033 | 5.3719 |
| (0, 0.167, 0) | 1.8300 | 1.9864 | 2.5418 | 4.4619 | 5.3061 | 5.7361 |
| (0, 0.167, −0.25) | 1.8276 | 1.9868 | 2.5418 | 4.4683 | 5.2449 | 5.7345 |
| (0, 0.167, 0.25) | 1.8284 | 1.9877 | 2.5420 | 4.4925 | 5.1024 | 5.7398 |
| (0, 0.167, 0.5) | 1.8261 | 1.9880 | 2.5420 | 4.5015 | 5.0596 | 5.7387 |
| (0.167, 0, 0) | 1.8039 | 1.9951 | 2.5583 | 4.5119 | 5.4560 | 5.8796 |
| (0.167, 0, −0.25) | 1.8026 | 1.9958 | 2.5584 | 4.5261 | 5.3149 | 5.8840 |
| (0.167, 0, 0.25) | 1.8037 | 1.9953 | 2.5583 | 4.5333 | 5.2630 | 5.8845 |
| (0.167, −0.167, 0) | 1.9418 | 2.0660 | 2.1582 | 4.5345 | 5.5171 | 5.9126 |
| (0.167, −0.167, 0.25) | 1.9393 | 2.0672 | 2.1583 | 4.5431 | 5.4078 | 5.8879 |
| (0.167, 0, 0.5) | 1.8025 | 1.9959 | 2.5584 | 4.5511 | 5.1664 | 5.8875 |
| (0.5, 0.167, 0) | 1.7738 | 1.8918 | 2.9369 | 5.0876 | 5.3853 | 5.5545 |
| (0.5, 0.167, −0.25) | 1.7736 | 1.8916 | 2.9369 | 5.1133 | 5.3703 | 5.5487 |
| (0.5, 0.167, 0.25) | 1.7730 | 1.8919 | 2.9368 | 5.1603 | 5.3720 | 5.4611 |
| (0.5, 0.167, 0.5) | 1.7727 | 1.8915 | 2.9368 | 5.2233 | 5.3051 | 5.4685 |
| (0.167, −0.167, −0.25) | 1.9402 | 2.0676 | 2.1585 | 4.5538 | 5.3120 | 5.8756 |
| (0.333, 0, 0) | 1.7552 | 1.9738 | 2.9355 | 4.7852 | 5.4439 | 5.6842 |
| (0.333, 0, −0.25) | 1.7536 | 1.9740 | 2.9354 | 4.8103 | 5.3757 | 5.6919 |
| (0.333, 0, 0.25) | 1.7559 | 1.9738 | 2.9353 | 4.8325 | 5.3073 | 5.6775 |
| (0.333, 0, 0.5) | 1.7543 | 1.9739 | 2.9352 | 4.8704 | 5.2335 | 5.6884 |
| (0.333, 0.333, −0.25) | 1.7444 | 1.8507 | 2.9319 | 4.9340 | 5.2987 | 5.5023 |
| (0.333, 0.333, 0) | 1.7422 | 1.8519 | 2.9317 | 4.9435 | 5.2755 | 5.4998 |
| (0.333, 0.333, 0.5) | 1.7403 | 1.8491 | 2.9317 | 4.9781 | 5.2354 | 5.4988 |
| (0.333, 0.333, 0.25) | 1.7376 | 1.8503 | 2.9316 | 4.9963 | 5.2011 | 5.4997 |
| (0.167, 0.167, −0.25) | 1.7008 | 2.0073 | 2.9291 | 4.5850 | 5.2035 | 5.6614 |
| (0.167, 0.167, 0) | 1.7052 | 2.0075 | 2.9290 | 4.5778 | 5.2272 | 5.6617 |
| (0.167, 0.167, 0.25) | 1.7066 | 2.0077 | 2.9290 | 4.6410 | 5.0379 | 5.6711 |
| (0.167, 0.167, 0.5) | 1.7027 | 2.0075 | 2.9290 | 4.6538 | 5.0128 | 5.6708 |
| (0.167, −0.167, 0.5) | 1.9379 | 2.0688 | 2.1586 | 4.5645 | 5.2439 | 5.8649 |
| (0.167, 0.5, 0) | 1.7378 | 1.8958 | 2.9256 | 4.7616 | 5.0807 | 5.3892 |
| (0.167, 0.5, 0.25) | 1.7365 | 1.8925 | 2.9256 | 4.7499 | 5.1160 | 5.3725 |
| (0.167, 0.5, 0.5) | 1.7370 | 1.8930 | 2.9256 | 4.7813 | 5.0512 | 5.3819 |
| (0.167, 0.5, −0.25) | 1.7383 | 1.8962 | 2.9256 | 4.8063 | 4.9982 | 5.4065 |
| (0, 0.333, 0) | 1.7146 | 1.9704 | 2.9243 | 4.5908 | 5.0932 | 5.4588 |
| (0, 0.333, 0.25) | 1.7139 | 1.9710 | 2.9243 | 4.6744 | 4.9077 | 5.4807 |
| (0, 0.333, 0.5) | 1.7117 | 1.9695 | 2.9243 | 4.6465 | 4.9587 | 5.4680 |
| (0, 0.333, −0.25) | 1.7123 | 1.9690 | 2.9243 | 4.5785 | 5.1349 | 5.4459 |
| (0.167, −0.333, 0.25) | 1.8598 | 1.8904 | 2.5389 | 4.6431 | 5.2606 | 5.5908 |
| (0.167, −0.333, 0) | 1.8621 | 1.8909 | 2.5389 | 4.6466 | 5.2428 | 5.5981 |
| (0.167, −0.333, 0.5) | 1.8543 | 1.8974 | 2.5389 | 4.6944 | 5.0994 | 5.6043 |
| (0.167, −0.333, −0.25) | 1.8562 | 1.8982 | 2.5389 | 4.7005 | 5.0827 | 5.6100 |
| (0.333, −0.167, 0) | 1.8124 | 1.9136 | 2.5721 | 4.7939 | 5.6439 | 5.8027 |
| (0.333, −0.167, 0.25) | 1.8136 | 1.9140 | 2.5721 | 4.8126 | 5.5545 | 5.7716 |
| (0.333, −0.167, −0.25) | 1.8126 | 1.9139 | 2.5721 | 4.8210 | 5.5282 | 5.8106 |
| (0.333, −0.167, 0.5) | 1.8138 | 1.9144 | 2.5721 | 4.8444 | 5.4414 | 5.7895 |
| (0.333, −0.333, 0) | 1.8240 | 2.0922 | 2.1656 | 4.8823 | 5.5560 | 5.8279 |
| (0.333, −0.333, 0.25) | 1.8225 | 2.0927 | 2.1656 | 4.8872 | 5.5517 | 5.8254 |
| (0.5, 0.333, −0.25) | 1.7944 | 1.8495 | 2.5693 | 5.2080 | 5.4158 | 5.6212 |
| (0.5, 0.333, 0) | 1.7952 | 1.8475 | 2.5692 | 5.2039 | 5.4097 | 5.6124 |
| (0.5, 0.333, 0.5) | 1.7954 | 1.8487 | 2.5692 | 5.2743 | 5.3888 | 5.5752 |
| (0.5, 0.333, 0.25) | 1.7962 | 1.8466 | 2.5691 | 5.2697 | 5.3808 | 5.5712 |

BoltzTraP2 returned 3.0775 eV for the valence band's top and 4.4128 eV for the conduction band's bottom. Their difference is a gap of 1.335 eV, against 1.302 eV in the run that relaxed the cell, which had rVV10 and other settings. A semilocal gap is too narrow, and a hybrid functional widens it by mixing in exact exchange. In separate runs in our DFT code, the dielectric-dependent hybrid of r²SCAN made this state's gap 2.538 eV wider than r²SCAN did, so for transport the two sides were moved that much further apart. That matters only for carriers that heat excites across it, and leaves the masses as they are.

A series can swing between its points, so 40 further k-points beside the edges were calculated and kept out of the fit:

| k | V1 calculated | V1 fitted | C1 calculated | C1 fitted |
| --- | --- | --- | --- | --- |
| (0.005, −0.012, −0.011) | 2.1516 | 2.1503 | 4.4131 | 4.4132 |
| (−0.026, −0.009, 0.028) | 2.2022 | 2.1742 | 4.4156 | 4.4161 |
| (−0.016, 0.032, −0.071) | 2.1607 | 2.1571 | 4.4155 | 4.4159 |
| (−0.068, 0.059, 0.057) | 2.1602 | 2.1617 | 4.4326 | 4.4367 |
| (0.005, −0.012, 0.239) | 2.1521 | 2.1506 | 4.4211 | 4.4210 |
| (−0.026, −0.009, 0.278) | 2.2028 | 2.1746 | 4.4260 | 4.4271 |
| (−0.016, 0.032, 0.179) | 2.1609 | 2.1573 | 4.4208 | 4.4216 |
| (−0.068, 0.059, 0.307) | 2.1607 | 2.1622 | 4.4466 | 4.4516 |
| (0.005, −0.012, 0.489) | 2.1524 | 2.1511 | 4.4328 | 4.4328 |
| (−0.026, −0.009, −0.472) | 2.2031 | 2.1750 | 4.4362 | 4.4367 |
| (−0.016, 0.032, 0.429) | 2.1615 | 2.1578 | 4.4345 | 4.4352 |
| (−0.068, 0.059, −0.443) | 2.1608 | 2.1623 | 4.4519 | 4.4558 |
| (0.005, 0.155, −0.011) | 2.5233 | 2.5194 | 4.4554 | 4.4554 |
| (−0.026, 0.158, 0.028) | 2.4456 | 2.4274 | 4.4572 | 4.4589 |
| (−0.016, 0.199, −0.071) | 2.5825 | 2.5871 | 4.4761 | 4.4771 |
| (−0.068, 0.226, 0.057) | 2.5131 | 2.5028 | 4.5098 | 4.5149 |
| (0.005, 0.155, −0.261) | 2.5235 | 2.5195 | 4.4641 | 4.4640 |
| (−0.026, 0.158, −0.222) | 2.4456 | 2.4273 | 4.4596 | 4.4610 |
| (−0.016, 0.199, −0.321) | 2.5826 | 2.5871 | 4.4944 | 4.4950 |
| (−0.068, 0.226, −0.193) | 2.5130 | 2.5026 | 4.5025 | 4.5069 |
| (0.338, 0.155, −0.011) | 3.0760 | 3.0761 | 4.8442 | 4.8442 |
| (0.307, 0.158, 0.028) | 3.0693 | 3.0696 | 4.7951 | 4.7951 |
| (0.317, 0.199, −0.071) | 3.0745 | 3.0747 | 4.8193 | 4.8193 |
| (0.265, 0.226, 0.057) | 3.0745 | 3.0744 | 4.7701 | 4.7701 |
| (0.338, 0.155, 0.489) | 3.0756 | 3.0757 | 4.9587 | 4.9598 |
| (0.307, 0.158, −0.472) | 3.0693 | 3.0687 | 4.8797 | 4.8745 |
| (0.317, 0.199, 0.429) | 3.0743 | 3.0742 | 4.9622 | 4.9617 |
| (0.265, 0.226, −0.443) | 3.0746 | 3.0744 | 4.8159 | 4.8122 |
| (−0.495, −0.012, −0.011) | 3.0770 | 3.0770 | 5.0514 | 5.0511 |
| (0.474, −0.009, 0.028) | 3.0710 | 3.0700 | 5.0402 | 5.0420 |
| (0.484, 0.032, −0.071) | 3.0760 | 3.0753 | 5.0501 | 5.0482 |
| (0.432, 0.059, 0.057) | 3.0767 | 3.0765 | 4.9983 | 4.9988 |
| (−0.495, −0.012, 0.239) | 3.0770 | 3.0768 | 5.0985 | 5.0989 |
| (0.474, −0.009, 0.278) | 3.0709 | 3.0704 | 5.1123 | 5.1124 |
| (0.484, 0.032, 0.179) | 3.0760 | 3.0756 | 5.0850 | 5.0779 |
| (0.432, 0.059, 0.307) | 3.0765 | 3.0766 | 5.0951 | 5.0964 |
| (−0.495, −0.012, 0.489) | 3.0768 | 3.0766 | 5.2259 | 5.2281 |
| (0.474, −0.009, −0.472) | 3.0707 | 3.0695 | 5.1907 | 5.2120 |
| (0.484, 0.032, 0.429) | 3.0757 | 3.0752 | 5.2132 | 5.2122 |
| (0.432, 0.059, −0.443) | 3.0765 | 3.0734 | 5.0996 | 5.1385 |

Over all the bands, weighted by how near each level is to its edge, the root mean square miss is 1.6 meV. The series doesn't overshoot the calculated edges.

### Valleys and band edges

A valley is a minimum of a band's distance from the gap. Minima with a barrier of under 15 meV between them count as one valley, which is placed at a point of symmetry if it holds one, and its depth is that of its lowest point. These lie within 0.3 eV of their edge. Copies are those that symmetry makes, less any that are joined in that way, and more copies or bands hold more carriers at the same energy.

| Carriers | k | Depth (eV) | Copies | Bands |
| --- | --- | --- | --- | --- |
| holes | (0.5, 0, 0) | 0.000 | 1 | 1 |
| electrons | (0, 0, 0) | 0.000 | 1 | 1 |

The highest valence band is 0.93 eV wide among the calculated points, and the lowest conduction band 0.95 eV.

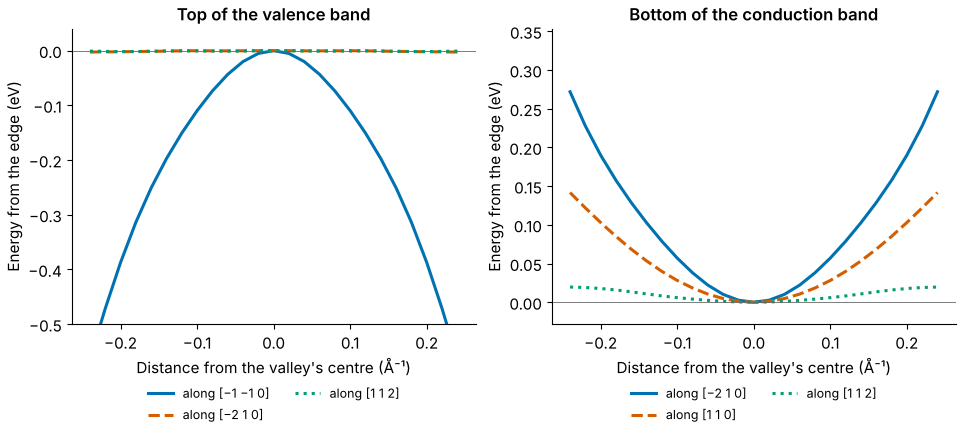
The interpolated bands of KTl2Zn12Ag6Au3F36 (F1) near each edge, in r²SCAN, along the three principal axes of that side's conductivity. Thick lines are the band at the edge, and thin ones any of the next three that come into view. The two panels have their own scales.

The band at the holes' edge, in eV from that edge, through k = (0.5, 0, 0):

| Distance (Å⁻¹) | Along [−1 −1 0] | Along [−2 1 0] | Along [1 1 2] |
| --- | --- | --- | --- |
| −0.24 | −0.5643 | −0.0028 | −0.0010 |
| −0.22 | −0.4716 | −0.0025 | −0.0015 |
| −0.20 | −0.3874 | −0.0022 | −0.0019 |
| −0.18 | −0.3139 | −0.0019 | −0.0018 |
| −0.16 | −0.2511 | −0.0015 | −0.0014 |
| −0.14 | −0.1975 | −0.0010 | −0.0008 |
| −0.12 | −0.1509 | −0.0005 | −0.0006 |
| −0.10 | −0.1099 | −0.0003 | −0.0007 |
| −0.08 | −0.0739 | −0.0005 | −0.0010 |
| −0.06 | −0.0436 | −0.0006 | −0.0011 |
| −0.04 | −0.0202 | −0.0005 | −0.0008 |
| −0.02 | −0.0053 | −0.0003 | −0.0004 |
| 0.00 | −0.0002 | −0.0002 | −0.0002 |
| 0.02 | −0.0053 | −0.0003 | −0.0004 |
| 0.04 | −0.0202 | −0.0005 | −0.0008 |
| 0.06 | −0.0436 | −0.0006 | −0.0011 |
| 0.08 | −0.0739 | −0.0005 | −0.0010 |
| 0.10 | −0.1099 | −0.0003 | −0.0007 |
| 0.12 | −0.1509 | −0.0005 | −0.0006 |
| 0.14 | −0.1975 | −0.0010 | −0.0008 |
| 0.16 | −0.2511 | −0.0015 | −0.0014 |
| 0.18 | −0.3139 | −0.0019 | −0.0018 |
| 0.20 | −0.3874 | −0.0022 | −0.0019 |
| 0.22 | −0.4716 | −0.0025 | −0.0015 |
| 0.24 | −0.5643 | −0.0028 | −0.0010 |

Its rise is its mean move away from the gap at ±0.04 Å⁻¹, and a parabola has m/mₑ = 3.81 eV Å² × k² over that rise. These masses are the fitted series' at this one point, and the next section's average over all the warm carriers. A rise that is smaller than the fit's miss of 1.6 meV gives only a rough one.

| Along | Rise (meV) | Mass (mₑ) |
| --- | --- | --- |
| [−1 −1 0] | 20.00 | 0.30 |
| [−2 1 0] | 0.30 | 20 |
| [1 1 2] | 0.60 | 10 |

The band at the electrons' edge, in eV from that edge, through k = (0, 0, 0):

| Distance (Å⁻¹) | Along [−2 1 0] | Along [1 1 0] | Along [1 1 2] |
| --- | --- | --- | --- |
| −0.24 | 0.2718 | 0.1416 | 0.0196 |
| −0.22 | 0.2276 | 0.1218 | 0.0190 |
| −0.20 | 0.1899 | 0.1029 | 0.0177 |
| −0.18 | 0.1574 | 0.0850 | 0.0158 |
| −0.16 | 0.1286 | 0.0684 | 0.0134 |
| −0.14 | 0.1026 | 0.0533 | 0.0107 |
| −0.12 | 0.0787 | 0.0398 | 0.0081 |
| −0.10 | 0.0570 | 0.0281 | 0.0059 |
| −0.08 | 0.0380 | 0.0184 | 0.0040 |
| −0.06 | 0.0221 | 0.0105 | 0.0024 |
| −0.04 | 0.0101 | 0.0047 | 0.0011 |
| −0.02 | 0.0026 | 0.0012 | 0.0003 |
| 0.00 | 0.0000 | 0.0000 | 0.0000 |
| 0.02 | 0.0026 | 0.0012 | 0.0003 |
| 0.04 | 0.0101 | 0.0047 | 0.0011 |
| 0.06 | 0.0221 | 0.0105 | 0.0024 |
| 0.08 | 0.0380 | 0.0184 | 0.0040 |
| 0.10 | 0.0570 | 0.0281 | 0.0059 |
| 0.12 | 0.0787 | 0.0398 | 0.0081 |
| 0.14 | 0.1026 | 0.0533 | 0.0107 |
| 0.16 | 0.1286 | 0.0684 | 0.0134 |
| 0.18 | 0.1574 | 0.0850 | 0.0158 |
| 0.20 | 0.1899 | 0.1029 | 0.0177 |
| 0.22 | 0.2276 | 0.1218 | 0.0190 |
| 0.24 | 0.2718 | 0.1416 | 0.0196 |

Its rises and masses are found in the same way. A rise that is smaller than the fit's miss gives only a rough mass.

| Along | Rise (meV) | Mass (mₑ) |
| --- | --- | --- |
| [−2 1 0] | 10.10 | 0.60 |
| [1 1 0] | 4.70 | 1.3 |
| [1 1 2] | 1.10 | 5.5 |

### Effective masses

The mass that counts for conduction averages over every valley and band that the carriers occupy. With one time τ between collisions, σ = ne²τ/m, so the calculated σ/τ and n give the tensor 1/m without any knowledge of τ.

For holes at 300 K, BoltzTraP2 returned these densities and conductivities, with σ/τ in 10¹⁶ S/(m s):

| Fermi level into the band (eV) | Holes per cm³ | xx | xy | xz | yy | yz | zz |
| --- | --- | --- | --- | --- | --- | --- | --- |
| −0.260 | 1.21×10¹⁶ | 0.0175 | 0.0383 | 0.0004 | 0.0842 | 0.0008 | 0.0000 |
| −0.240 | 2.63×10¹⁶ | 0.0380 | 0.0830 | 0.0008 | 0.1825 | 0.0017 | 0.0001 |
| −0.220 | 5.70×10¹⁶ | 0.0824 | 0.1800 | 0.0017 | 0.3955 | 0.0038 | 0.0002 |
| −0.200 | 1.23×10¹⁷ | 0.1786 | 0.3901 | 0.0037 | 0.8572 | 0.0082 | 0.0004 |
| −0.180 | 2.68×10¹⁷ | 0.3869 | 0.8454 | 0.0080 | 1.8576 | 0.0177 | 0.0008 |
| −0.160 | 5.80×10¹⁷ | 0.8381 | 1.8312 | 0.0173 | 4.0237 | 0.0383 | 0.0018 |
| −0.140 | 1.25×10¹⁸ | 1.8138 | 3.9632 | 0.0374 | 8.7083 | 0.0830 | 0.0039 |
| −0.120 | 2.71×10¹⁸ | 3.9185 | 8.5619 | 0.0807 | 18.8132 | 0.1793 | 0.0085 |
| −0.100 | 5.83×10¹⁸ | 8.4327 | 18.4258 | 0.1737 | 40.4870 | 0.3858 | 0.0182 |
| −0.080 | 1.25×10¹⁹ | 17.9988 | 39.3297 | 0.3708 | 86.4187 | 0.8233 | 0.0385 |
| −0.060 | 2.62×10¹⁹ | 37.7690 | 82.5355 | 0.7781 | 181.3520 | 1.7273 | 0.0793 |
| −0.040 | 5.32×10¹⁹ | 76.6369 | 167.4930 | 1.5794 | 368.0170 | 3.5038 | 0.1555 |

Between those rows, the 1.0×10¹⁷ holes per cm³ of a net doping of 10¹⁷ have this σ/τ, in the same unit:

```
    0.1446     0.3160     0.0030
    0.3160     0.6943     0.0066
    0.0030     0.0066     0.0003
```

Dividing by ne²/mₑ = 0.2818, also in that unit, gives 1/m in 1/mₑ:

```
    0.513     1.121     0.011
    1.121     2.464     0.023
    0.011     0.023     0.001
```

Its principal masses are 0.34 along [1 1 0], over 30 along [2 −1 0] and over 30 along [1 1 2]. The conductivity mass of grains side by side is their harmonic mean, 1.01 mₑ. The Fermi level lies 0.205 eV from the edge, inside the gap, where one parabolic band of free electrons would hold 8.87×10¹⁵ per cm³. The density-of-states mass is therefore (1.00×10¹⁷/8.87×10¹⁵)^(2/3) = 5.03 mₑ.

With four different tenths of the k-points left out of the fit, though never the two at the edges, the conductivity mass is 1.014, 1.011, 1.015 and 1.016. Its largest change, 0.0086 mₑ, is taken as the error from the sampling.

For electrons at 300 K, BoltzTraP2 returned these densities and conductivities, with σ/τ in 10¹⁶ S/(m s):

| Fermi level into the band (eV) | Electrons per cm³ | xx | xy | xz | yy | yz | zz |
| --- | --- | --- | --- | --- | --- | --- | --- |
| −0.220 | 1.06×10¹⁶ | 0.0426 | −0.0052 | −0.0002 | 0.0265 | 0.0004 | 0.0024 |
| −0.200 | 2.30×10¹⁶ | 0.0923 | −0.0113 | −0.0005 | 0.0575 | 0.0008 | 0.0053 |
| −0.180 | 4.98×10¹⁶ | 0.2000 | −0.0244 | −0.0011 | 0.1246 | 0.0018 | 0.0114 |
| −0.160 | 1.08×10¹⁷ | 0.4333 | −0.0530 | −0.0023 | 0.2699 | 0.0039 | 0.0247 |
| −0.140 | 2.34×10¹⁷ | 0.9384 | −0.1147 | −0.0050 | 0.5846 | 0.0084 | 0.0535 |
| −0.120 | 5.06×10¹⁷ | 2.0299 | −0.2481 | −0.0109 | 1.2647 | 0.0182 | 0.1157 |
| −0.100 | 1.09×10¹⁸ | 4.3802 | −0.5352 | −0.0234 | 2.7297 | 0.0392 | 0.2496 |
| −0.080 | 2.35×10¹⁸ | 9.4034 | −1.1485 | −0.0499 | 5.8634 | 0.0841 | 0.5350 |
| −0.060 | 4.99×10¹⁸ | 19.9713 | −2.4373 | −0.1042 | 12.4676 | 0.1781 | 1.1328 |
| −0.040 | 1.04×10¹⁹ | 41.5125 | −5.0587 | −0.2095 | 25.9771 | 0.3679 | 2.3409 |
| −0.020 | 2.09×10¹⁹ | 82.9089 | −10.0751 | −0.3929 | 52.1161 | 0.7265 | 4.6291 |
| 0.000 | 3.95×10¹⁹ | 155.1220 | −18.7647 | −0.6614 | 98.2567 | 1.3355 | 8.5486 |
| +0.020 | 6.86×10¹⁹ | 265.4820 | −31.9090 | −0.9747 | 170.0370 | 2.2344 | 14.4885 |

Between those rows, the 1.0×10¹⁷ electrons per cm³ of a net doping of 10¹⁷ have this σ/τ, in the same unit:

```
    0.4012    -0.0490    -0.0022
   -0.0490     0.2499     0.0036
   -0.0022     0.0036     0.0229
```

Dividing by ne²/mₑ = 0.2818, also in that unit, gives 1/m in 1/mₑ:

```
    1.424    -0.174    -0.008
   -0.174     0.887     0.013
   -0.008     0.013     0.081
```

Its principal masses are 0.68 along [2 −1 0], 1.2 along (0.28, 0.96, 0.01) and 12 along [1 1 2]. The conductivity mass of grains side by side is their harmonic mean, 1.25 mₑ. The Fermi level lies 0.162 eV from the edge, inside the gap, where one parabolic band of free electrons would hold 4.76×10¹⁶ per cm³. The density-of-states mass is therefore (1.00×10¹⁷/4.76×10¹⁶)^(2/3) = 1.64 mₑ.

With four different tenths of the k-points left out of the fit, though never the two at the edges, the conductivity mass is 1.266, 1.247, 1.254 and 1.266. Its largest change, 0.012 mₑ, is taken as the error from the sampling. BoltzTraP2's four fits and sums, for both carriers, took 7 s on 4 CPUs (AMD EPYC).

Hotter carriers reach further from the edge, where a band is no longer a parabola and other valleys begin:

| Carriers | T (K) | Lightest | Middle | Heaviest | Conductivity mass | Density-of-states mass |
| --- | --- | --- | --- | --- | --- | --- |
| holes | 300 | 0.336 | over 30 | over 30 | 1.01 | 5.03 |
| holes | 600 | 0.352 | over 30 | over 30 | 1.06 | 3.31 |
| holes | 900 | 0.364 | over 30 | over 30 | 1.09 | 2.57 |
| electrons | 300 | 0.678 | 1.20 | 12.3 | 1.25 | 1.64 |
| electrons | 600 | 0.742 | 1.29 | 12.4 | 1.36 | 1.49 |
| electrons | 900 | 0.778 | 1.47 | 11.8 | 1.46 | 1.40 |

### The undoped crystal

A band holds carriers as N = 2(m kT/2πħ²)^(3/2) levels at its edge would, with m the density-of-states mass above. Heat then excites nᵢ = √(N_c N_v) exp(−E_g/2kT) of each kind. The gap is 1.335 + 2.538 = 3.873 eV, with the correction from the dielectric-dependent hybrid of r²SCAN, and is kept at its value for atoms at rest. Hybrids differ in how much exact exchange they mix in, and so in the gap. In the calculation of this polymorph's optics, HSE06 widens it by 2.282 − 1.302 = 0.980 eV. That would multiply nᵢ at 300 K by exp((2.538 − 0.980) eV/2kT), which is about 1.2×10¹³, and shows how uncertain nᵢ is.

| T (K) | N_c (per cm³) | N_v (per cm³) | E_g/2kT | nᵢ (per cm³) | Fermi level above the valence top (eV) |
| --- | --- | --- | --- | --- | --- |
| 300 | 5.27×10¹⁹ | 2.83×10²⁰ | 74.91 | 3.57×10⁻¹³ | 1.958 |
| 600 | 1.29×10²⁰ | 4.27×10²⁰ | 37.46 | 12700 | 1.968 |
| 900 | 2.15×10²⁰ | 5.38×10²⁰ | 24.97 | 4.87×10⁹ | 1.972 |

### The Hall effect

With one kind of carrier alone, a Hall measurement gives n/r in place of the carriers' density n. With one time between collisions, the factor r is 1 for a single parabolic band, and departs from it where bands are warped or where light and heavy carriers conduct together. The sums were taken on a mesh of 75×63×45. For each carrier, S is the sum of v²(−∂f/∂E) along an axis, in 1/mₑ, and A is that of the slopes times the band's curvature in the plane of two axes, in 1/mₑ². For a field along axis 3, r₃ = A₁₂/(S₁S₂), and likewise for the others. None is given where the carriers would have to move along an axis with a mass over 3, since they would hop. A time that changes with energy would raise r. The fit and these sums took 3 s on 16 CPUs (AMD EPYC).

For electrons, axes 1, 2 and 3 lie along [−2 1 0], [1 1 0] and [1 1 2].

| T (K) | Per cm³ | S₁ | S₂ | S₃ | A₂₃ | A₁₃ | A₁₂ | r₃ |
| --- | --- | --- | --- | --- | --- | --- | --- | --- |
| 300 | 10¹⁷ | 1.476 | 0.8356 | 0.08101 | 0.02159 | 0.1069 | 1.245 | 1.01 |
| 300 | 10¹⁹ | 1.468 | 0.8352 | 0.07972 | 0.01906 | 0.1041 | 1.238 | 1.01 |
| 300 | 10²⁰ | 1.400 | 0.8249 | 0.07373 | 4.873×10⁻⁴ | 0.08860 | 1.166 | 1.01 |
| 600 | 10¹⁷ | 1.347 | 0.7729 | 0.08072 | −0.01360 | 0.09386 | 1.057 | 1.02 |
| 600 | 10¹⁹ | 1.343 | 0.7709 | 0.08072 | −0.01469 | 0.09348 | 1.052 | 1.02 |
| 600 | 10²⁰ | 1.309 | 0.7505 | 0.08167 | −0.02394 | 0.09157 | 0.9972 | 1.02 |
| 900 | 10¹⁷ | 1.282 | 0.6840 | 0.08471 | −0.02795 | 0.09066 | 0.8984 | 1.03 |
| 900 | 10¹⁹ | 1.280 | 0.6816 | 0.08483 | −0.02850 | 0.09055 | 0.8936 | 1.03 |
| 900 | 10²⁰ | 1.261 | 0.6582 | 0.08602 | −0.03309 | 0.08983 | 0.8499 | 1.03 |

### Limits

A mass's error bar is its largest change when a tenth of the k-points is left out of the fit. That covers the sampling alone, and not the functional or the model. Along [2 −1 0] and [1 1 2] the holes' mass is over 3, so their motion that way would be by hopping, and band transport's values along it aren't to be believed. Along [1 1 2] the electrons' mass is over 3, so their motion that way would be by hopping, and band transport's values along it aren't to be believed. Spin–orbit coupling is left out of F1-65, though heavy elements make up much of a band edge in the run that relaxed the cell, so that side's mass is uncertain. No Boltzmann mobility is given. It would need the static permittivity and the elastic constants of this cell from DFT. Whether the crystal can be doped is a question for its defects.
